# Simulated properties of Hg2Ge3Ru3Pb4F44, polymorph F1 (part 3 of 4)

The nominal charges in Hg2Ge3Ru3Pb4F44 are Hg +2, Ge +4, Ru +4, Pb +4 and F -1. A structure search gave the polymorphs and their orderings their names. “The learned potential” is the interatomic potential of that search. PET-MAD and PET-OMat are open learned potentials, and are named wherever they're used. Our DFT code, like VASP, is a plane-wave DFT code. These logs supplement a report on the compound, whose other calculations supply the inputs that aren't derived here.

## Molecular dynamics of Hg2Ge3Ru3Pb4F44, polymorph F1

Classical molecular dynamics in a learned interatomic potential, by velocity Verlet with stochastic rescaling of the velocities and of the cell, which sample the constant-temperature, constant-pressure ensemble. It asks whether the structure survives heat, where it melts, and how its atoms move. The nuclei are classical, which overstates the heat capacity and the expansion of light or stiffly bound atoms near room temperature, and understates their motion. The potential has no explicit electrons or spins. The runs last tens of picoseconds in small boxes, so surviving them shows that nothing happens quickly, and says nothing of slow decomposition.

Polymorph F1 has several orderings. Only F1-1 was run, and it stands for orderings that have 100% of the weight at 300 K. No run is long enough for the orderings to come to equilibrium, so each keeps the one that it began with unless atoms are seen to move.

### The box

Relaxed again in the learned potential, the cell has 56 atoms, with a = 7.767, b = 7.784 and c = 13.319 Å, α = 78.1°, β = 78.4° and γ = 80.0°. Its volume is 13.654 Å³ per atom, 1.3% less than in r²SCAN+rVV10. This is the smallest cell with its shortest edges, and all directions below refer to it.

| Atom | Element | x | y | z |
| --- | --- | --- | --- | --- |
| 1 | F | 0.8516 | 0.9450 | 0.1724 |
| 2 | F | 0.7837 | 0.5017 | 0.3013 |
| 3 | F | 0.4546 | 0.6673 | 0.3117 |
| 4 | F | 0.3480 | 0.0551 | 0.4262 |
| 5 | F | 0.1568 | 0.9799 | 0.0619 |
| 6 | F | 0.2851 | 0.5076 | 0.0855 |
| 7 | F | 0.4882 | 0.2031 | 0.0909 |
| 8 | F | 0.0408 | 0.2344 | 0.3890 |
| 9 | F | 0.8675 | 0.2436 | 0.9922 |
| 10 | F | 0.6275 | 0.5036 | 0.9732 |
| 11 | F | 0.1239 | 0.7339 | 0.2152 |
| 12 | F | 0.9665 | 0.9480 | 0.3351 |
| 13 | F | 0.2121 | 0.3318 | 0.5168 |
| 14 | F | 0.2156 | 0.2841 | 0.9723 |
| 15 | F | 0.0084 | 0.2003 | 0.1821 |
| 16 | F | 0.6582 | 0.2019 | 0.2944 |
| 17 | F | 0.3403 | 0.3737 | 0.3030 |
| 18 | F | 0.9264 | 0.5490 | 0.0904 |
| 19 | F | 0.2671 | 0.9923 | 0.2308 |
| 20 | F | 0.6684 | 0.8170 | 0.3838 |
| 21 | F | 0.0016 | 0.5840 | 0.4108 |
| 22 | F | 0.5894 | 0.8365 | 0.1047 |
| 23 | F | 0.3552 | 0.6899 | 0.5296 |
| 24 | F | 0.2914 | 0.0202 | 0.8393 |
| 25 | F | 0.0900 | 0.3646 | 0.7763 |
| 26 | F | 0.7697 | 0.5007 | 0.7685 |
| 27 | F | 0.4539 | 0.4052 | 0.6899 |
| 28 | F | 0.7104 | 0.9563 | 0.5514 |
| 29 | F | 0.9920 | 0.5842 | 0.6064 |
| 30 | F | 0.6348 | 0.8526 | 0.8927 |
| 31 | F | 0.5391 | 0.3775 | 0.4468 |
| 32 | F | 0.0617 | 0.9034 | 0.5085 |
| 33 | F | 0.1957 | 0.6539 | 0.7149 |
| 34 | F | 0.8830 | 0.8078 | 0.7193 |
| 35 | F | 0.5969 | 0.4935 | 0.1611 |
| 36 | F | 0.6630 | 0.6007 | 0.5718 |
| 37 | F | 0.4794 | 0.7737 | 0.7055 |
| 38 | F | 0.9424 | 0.8771 | 0.9703 |
| 39 | F | 0.9163 | 0.0992 | 0.8005 |
| 40 | F | 0.2276 | 0.0192 | 0.6271 |
| 41 | F | 0.3586 | 0.5601 | 0.8786 |
| 42 | F | 0.9557 | 0.6007 | 0.8795 |
| 43 | F | 0.5599 | 0.2391 | 0.8833 |
| 44 | F | 0.9176 | 0.1928 | 0.5893 |
| 45 | Ge | 0.0620 | 0.9661 | 0.1979 |
| 46 | Ge | 0.9697 | 0.5808 | 0.7436 |
| 47 | Ge | 0.4338 | 0.6258 | 0.6419 |
| 48 | Ru | 0.5607 | 0.4377 | 0.3058 |
| 49 | Ru | 0.1382 | 0.1284 | 0.5101 |
| 50 | Ru | 0.4223 | 0.3804 | 0.9806 |
| 51 | Hg | 0.5490 | 0.9736 | 0.2482 |
| 52 | Hg | 0.0820 | 0.4419 | 0.2326 |
| 53 | Pb | 0.7573 | 0.6972 | 0.0048 |
| 54 | Pb | 0.8572 | 0.7728 | 0.4781 |
| 55 | Pb | 0.6671 | 0.0790 | 0.7407 |
| 56 | Pb | 0.0637 | 0.1175 | 0.9108 |

It was repeated 2×2×1 times, which gives 224 atoms and a box 12.8 Å wide at its narrowest. The time step was 2 fs, set by the lightest atom.

### Heating until it flows

Three independent runs began at 100 K and were heated at 20 K/ps at zero pressure, with the cell free to change size and shape. The first run's table has every element. Each row is a mean over 2 ps. An element's order is the projection of its 20 strongest Bragg amplitudes on those of the crystal at rest, Re Σ F(hkl) F₀(hkl)* / Σ |F₀(hkl)|². Vibration lowers it gently, and melting takes it to 0. Its move is the mean squared shift, in Å², of its atoms' mean positions since two rows before. The order counts as lost from where its mean over the atoms stays under 0.25, which sliding layers or turning groups can bring about too. The box flows from where every element's move stays over 1.5 Å².

| T (K) | Enthalpy (meV/atom) | V (Å³/atom) | F order | Ge order | Ru order | Hg order | Pb order | Mean order | F move | Ge move | Ru move | Hg move | Pb move |
| --- | --- | --- | --- | --- | --- | --- | --- | --- | --- | --- | --- | --- | --- |
| 120 | 0.0 | 13.759 | 0.97 | 0.99 | 0.99 | 1.00 | 0.99 | 0.98 | 0.00 | 0.00 | 0.00 | 0.00 | 0.00 |
| 160 | 11.6 | 13.847 | 0.96 | 0.99 | 0.99 | 1.00 | 0.99 | 0.96 | 0.00 | 0.00 | 0.00 | 0.00 | 0.00 |
| 200 | 21.4 | 13.850 | 0.95 | 0.99 | 0.99 | 0.99 | 0.99 | 0.96 | 0.00 | 0.00 | 0.00 | 0.00 | 0.00 |
| 240 | 31.9 | 13.845 | 0.94 | 0.99 | 0.99 | 0.99 | 0.98 | 0.95 | 0.00 | 0.00 | 0.00 | 0.00 | 0.00 |
| 280 | 42.8 | 13.899 | 0.92 | 0.99 | 0.99 | 0.99 | 0.98 | 0.94 | 0.00 | 0.00 | 0.00 | 0.01 | 0.00 |
| 320 | 51.5 | 13.925 | 0.90 | 0.98 | 0.98 | 0.98 | 0.98 | 0.92 | 0.01 | 0.00 | 0.00 | 0.01 | 0.00 |
| 360 | 64.8 | 13.985 | 0.89 | 0.98 | 0.98 | 0.98 | 0.97 | 0.91 | 0.01 | 0.00 | 0.00 | 0.01 | 0.01 |
| 400 | 73.3 | 14.099 | 0.85 | 0.97 | 0.97 | 0.98 | 0.96 | 0.88 | 0.01 | 0.00 | 0.01 | 0.01 | 0.01 |
| 440 | 87.5 | 14.153 | 0.87 | 0.98 | 0.98 | 0.98 | 0.96 | 0.89 | 0.01 | 0.00 | 0.00 | 0.01 | 0.00 |
| 480 | 101.2 | 14.003 | 0.85 | 0.97 | 0.97 | 0.97 | 0.96 | 0.88 | 0.02 | 0.01 | 0.01 | 0.02 | 0.01 |
| 520 | 110.5 | 14.334 | 0.82 | 0.97 | 0.97 | 0.97 | 0.95 | 0.85 | 0.01 | 0.01 | 0.01 | 0.01 | 0.01 |
| 560 | 121.3 | 14.488 | 0.78 | 0.97 | 0.96 | 0.96 | 0.95 | 0.81 | 0.03 | 0.01 | 0.01 | 0.03 | 0.02 |
| 600 | 131.8 | 14.542 | 0.74 | 0.93 | 0.95 | 0.97 | 0.92 | 0.78 | 0.05 | 0.04 | 0.02 | 0.05 | 0.05 |
| 640 | 144.4 | 14.657 | 0.68 | 0.93 | 0.93 | 0.94 | 0.87 | 0.73 | 0.10 | 0.04 | 0.03 | 0.07 | 0.07 |
| 680 | 151.1 | 14.571 | 0.72 | 0.94 | 0.94 | 0.94 | 0.92 | 0.77 | 0.05 | 0.02 | 0.02 | 0.06 | 0.03 |
| 720 | 155.5 | 14.489 | 0.71 | 0.94 | 0.94 | 0.94 | 0.91 | 0.76 | 0.23 | 0.03 | 0.04 | 0.07 | 0.07 |
| 760 | 177.6 | 14.799 | 0.70 | 0.92 | 0.93 | 0.96 | 0.88 | 0.75 | 0.19 | 0.04 | 0.05 | 0.05 | 0.04 |
| 800 | 184.3 | 14.873 | 0.59 | 0.91 | 0.92 | 0.95 | 0.84 | 0.66 | 0.14 | 0.05 | 0.05 | 0.08 | 0.10 |
| 840 | 207.9 | 15.070 | 0.50 | 0.87 | 0.87 | 0.90 | 0.80 | 0.57 | 0.48 | 0.11 | 0.21 | 0.19 | 0.22 |
| 880 | 228.5 | 15.867 | 0.29 | 0.67 | 0.73 | 0.86 | 0.67 | 0.38 | 1.42 | 0.70 | 0.42 | 0.31 | 0.37 |
| 920 | 243.9 | 16.481 | 0.11 | 0.50 | 0.62 | 0.72 | 0.52 | 0.21 | 2.30 | 1.27 | 0.95 | 1.09 | 0.69 |
| 960 | 252.2 | 16.802 | -0.01 | 0.28 | 0.46 | 0.56 | 0.30 | 0.08 | 3.05 | 2.17 | 1.58 | 3.03 | 1.53 |
| 1000 | 281.3 | 18.006 | 0.04 | 0.15 | 0.45 | 0.50 | 0.20 | 0.09 | 3.45 | 2.08 | 0.96 | 4.35 | 2.79 |
| 1040 | 290.7 | 19.104 | 0.00 | 0.11 | 0.30 | 0.31 | 0.11 | 0.04 | 6.43 | 4.98 | 2.19 | 5.00 | 4.03 |
| 1080 | 305.2 | 19.219 | 0.01 | 0.04 | 0.07 | 0.07 | 0.00 | 0.02 | 9.24 | 9.20 | 4.19 | 6.16 | 3.63 |
| 1120 | 316.8 | 19.412 | -0.01 | 0.09 | 0.04 | 0.09 | -0.01 | 0.00 | 10.18 | 7.58 | 6.24 | 8.14 | 5.49 |
| 1160 | 335.1 | 20.058 | 0.00 | 0.02 | -0.01 | -0.01 | 0.05 | 0.00 | 10.98 | 9.32 | 6.88 | 7.23 | 8.45 |
| 1200 | 344.0 | 20.777 | 0.04 | 0.02 | -0.03 | -0.03 | 0.05 | 0.03 | 10.87 | 9.99 | 5.35 | 8.70 | 5.84 |
| 1240 | 363.0 | 22.139 | 0.00 | -0.03 | -0.01 | 0.08 | -0.04 | 0.00 | 13.31 | 9.08 | 9.62 | 13.67 | 9.54 |

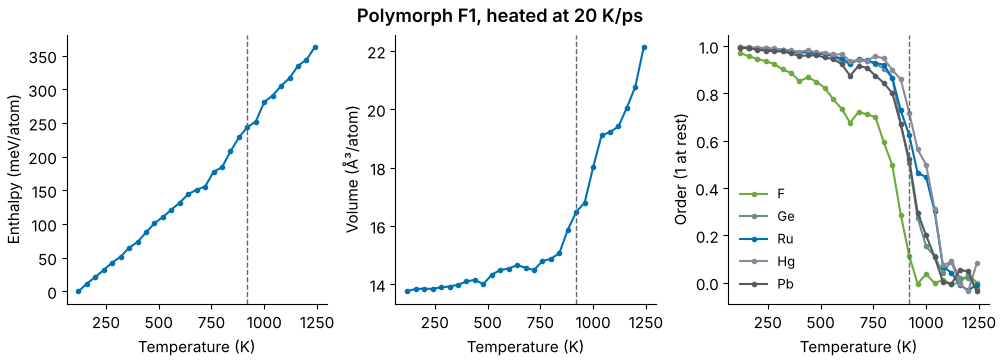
The enthalpy (from the first point), volume and each element's order as polymorph F1 is heated at 20 K/ps in the learned potential. The dashed line, at 920 K, is where the order's mean over the atoms falls under 0.25 for good.

Heated at 20 K/ps, the crystal lost its order at about 920 K, and all its atoms flowed from about 1040 K. A perfect crystal with no surface superheats at this rate, so it would melt below where it flowed.

Another run, with the order's mean over the atoms, and the least move among the elements:

| T (K) | Enthalpy (meV/atom) | V (Å³/atom) | Mean order | Move |
| --- | --- | --- | --- | --- |
| 120 | 0.0 | 13.748 | 0.98 | 0.00 |
| 160 | 10.1 | 13.827 | 0.97 | 0.00 |
| 200 | 19.5 | 13.804 | 0.96 | 0.00 |
| 240 | 30.6 | 13.829 | 0.95 | 0.00 |
| 280 | 40.9 | 13.813 | 0.94 | 0.00 |
| 320 | 52.1 | 13.927 | 0.93 | 0.00 |
| 360 | 64.6 | 13.926 | 0.92 | 0.00 |
| 400 | 74.1 | 14.036 | 0.91 | 0.00 |
| 440 | 84.4 | 14.003 | 0.90 | 0.00 |
| 480 | 95.5 | 14.101 | 0.88 | 0.00 |
| 520 | 111.1 | 14.355 | 0.81 | 0.02 |
| 560 | 128.8 | 14.620 | 0.73 | 0.05 |
| 600 | 132.4 | 14.471 | 0.77 | 0.03 |
| 640 | 142.1 | 14.468 | 0.73 | 0.04 |
| 680 | 146.3 | 14.357 | 0.79 | 0.01 |
| 720 | 159.3 | 14.457 | 0.77 | 0.01 |
| 760 | 182.8 | 14.635 | 0.75 | 0.01 |
| 800 | 197.6 | 15.146 | 0.55 | 0.10 |
| 840 | 210.1 | 15.485 | 0.42 | 0.22 |
| 880 | 224.7 | 16.241 | 0.20 | 0.48 |
| 920 | 249.4 | 17.481 | 0.14 | 1.14 |
| 960 | 259.1 | 17.875 | 0.08 | 2.19 |
| 1000 | 276.7 | 19.077 | 0.02 | 3.65 |
| 1040 | 300.7 | 20.321 | 0.03 | 5.40 |
| 1080 | 300.3 | 20.476 | -0.01 | 6.35 |
| 1120 | 320.0 | 20.777 | -0.03 | 4.59 |
| 1160 | 321.8 | 21.055 | -0.03 | 4.19 |
| 1200 | 326.4 | 21.515 | 0.00 | 4.28 |
| 1240 | 355.5 | 22.359 | 0.03 | 7.53 |

Another run, with the order's mean over the atoms, and the least move among the elements:

| T (K) | Enthalpy (meV/atom) | V (Å³/atom) | Mean order | Move |
| --- | --- | --- | --- | --- |
| 120 | 0.0 | 13.743 | 0.98 | 0.00 |
| 160 | 9.3 | 13.839 | 0.96 | 0.00 |
| 200 | 20.0 | 13.802 | 0.96 | 0.00 |
| 240 | 29.8 | 13.861 | 0.95 | 0.00 |
| 280 | 38.9 | 13.923 | 0.94 | 0.00 |
| 320 | 52.6 | 13.921 | 0.93 | 0.00 |
| 360 | 61.6 | 14.000 | 0.92 | 0.00 |
| 400 | 77.2 | 14.014 | 0.90 | 0.00 |
| 440 | 84.9 | 14.111 | 0.88 | 0.00 |
| 480 | 97.4 | 14.231 | 0.88 | 0.01 |
| 520 | 114.6 | 14.265 | 0.85 | 0.00 |
| 560 | 120.8 | 14.175 | 0.86 | 0.00 |
| 600 | 120.3 | 14.151 | 0.86 | 0.01 |
| 640 | 135.0 | 14.365 | 0.86 | 0.01 |
| 680 | 156.7 | 14.545 | 0.73 | 0.02 |
| 720 | 166.7 | 14.759 | 0.65 | 0.05 |
| 760 | 184.7 | 14.919 | 0.61 | 0.05 |
| 800 | 189.4 | 14.903 | 0.59 | 0.07 |
| 840 | 196.0 | 14.706 | 0.57 | 0.07 |
| 880 | 215.7 | 14.998 | 0.51 | 0.09 |
| 920 | 221.5 | 15.437 | 0.46 | 0.11 |
| 960 | 246.8 | 16.064 | 0.37 | 0.34 |
| 1000 | 271.4 | 17.067 | 0.16 | 0.83 |
| 1040 | 293.5 | 17.774 | 0.08 | 1.71 |
| 1080 | 306.7 | 18.878 | 0.04 | 3.57 |
| 1120 | 319.6 | 19.766 | 0.01 | 5.52 |
| 1160 | 334.1 | 21.025 | -0.01 | 4.17 |
| 1200 | 337.5 | 21.961 | 0.00 | 4.32 |
| 1240 | 354.0 | 22.675 | 0.01 | 12.32 |

Read in the same way, the runs give:

| Run | Order lost (K) | Flows (K) |
| --- | --- | --- |
| 1 | 920 | 1040 |
| 2 | 880 | 960 |
| 3 | 1000 | 1040 |

Over 3 independent heating runs the order was lost at 933 ± 35 K. That error is the runs' scatter, and leaves out the potential's own. It is the standard error of the mean, or half the step between rows if that is larger.

The crystal was to be compared with its melt at 760 K, but by itself it had lost most of its order at 700 K, so those runs are set aside. So there is no melting point, and the heating gives only an upper bound on where this structure survives.

### Runs at fixed temperatures

Independent runs began from the crystal at rest. Each settled for 10 ps and was measured for 20 ps at zero pressure, and then ran for 20 ps in its mean cell with a weak thermostat, so that the vibrations are undisturbed. The temperatures were chosen from the runs above. The enthalpy is measured from the crystal at rest, and errors are from five blocks.

| T set (K) | T found (K) | Enthalpy (meV/atom) | V (Å³/atom) | a (Å) | b (Å) | c (Å) | α (°) | β (°) | γ (°) |
| --- | --- | --- | --- | --- | --- | --- | --- | --- | --- |
| 300 | 293 | 77.2 ± 1.3 | 13.923 ± 0.021 | 7.786 ± 0.012 | 7.850 ± 0.009 | 13.429 ± 0.029 | 77.66 ± 0.19 | 78.82 ± 0.09 | 80.39 ± 0.22 |
| 450 | 452 | 120.7 ± 0.7 | 14.161 ± 0.010 | 7.806 ± 0.011 | 7.877 ± 0.013 | 13.540 ± 0.025 | 77.90 ± 0.27 | 78.76 ± 0.32 | 81.40 ± 0.14 |
| 575 | 580 | 156.8 ± 1.8 | 14.332 ± 0.029 | 7.812 ± 0.016 | 7.907 ± 0.027 | 13.628 ± 0.063 | 78.55 ± 0.26 | 79.19 ± 0.11 | 80.30 ± 0.43 |
| 700 | 705 | 205.1 ± 3.7 | 15.718 ± 0.165 | 7.939 ± 0.023 | 8.066 ± 0.020 | 14.252 ± 0.127 | 80.77 ± 0.74 | 78.98 ± 0.43 | 83.38 ± 0.40 |
| 850 | 852 | 265.9 ± 3.0 | 19.753 ± 0.857 | 8.714 ± 0.066 | 8.715 ± 0.144 | 15.334 ± 0.342 | 82.04 ± 0.42 | 76.24 ± 0.51 | 78.85 ± 0.44 |

A run that is still changing shows a drift. These are successive tenths of each measured stretch, as the enthalpy in meV per atom and V in Å³ per atom.

| Tenth | 300 K | 450 K | 575 K | 700 K | 850 K |
| --- | --- | --- | --- | --- | --- |
| 1 | 74.5, 13.922 | 121.2, 14.116 | 145.4, 14.261 | 200.2, 15.391 | 259.2, 17.079 |
| 2 | 79.5, 13.877 | 119.3, 14.209 | 158.4, 14.454 | 193.8, 15.332 | 258.7, 17.638 |
| 3 | 78.5, 13.934 | 123.2, 14.050 | 154.6, 14.213 | 204.5, 15.355 | 259.6, 18.006 |
| 4 | 78.7, 13.942 | 122.5, 14.205 | 159.3, 14.313 | 201.1, 15.746 | 260.5, 18.629 |
| 5 | 76.8, 13.925 | 123.6, 14.237 | 159.7, 14.240 | 198.9, 15.628 | 270.3, 19.435 |
| 6 | 79.5, 13.980 | 119.6, 14.137 | 158.4, 14.376 | 198.5, 15.591 | 264.8, 20.383 |
| 7 | 80.0, 13.915 | 117.8, 14.065 | 160.1, 14.385 | 210.4, 15.532 | 265.9, 21.181 |
| 8 | 79.5, 14.030 | 120.0, 14.240 | 164.2, 14.475 | 221.7, 15.946 | 269.7, 21.486 |
| 9 | 73.6, 13.813 | 118.4, 14.131 | 153.9, 14.307 | 211.3, 16.244 | 272.0, 21.551 |
| 10 | 71.3, 13.894 | 121.2, 14.224 | 154.1, 14.298 | 210.7, 16.417 | 278.9, 22.144 |

Straight lines were put through the runs at 300, 450 and 575 K. They take the two coldest runs, and further ones for as long as the framework stands, no element diffuses and the relaxed frame stays within 3 meV per atom of the coldest's (below). A line's slope is Σ (T − T̄) y / Σ (T − T̄)², where T is the temperature found and Σ (T − T̄)² = 41345 K². With y = ln V, the volume's expansion is 4.178/41345 = 101 ± 9 × 10⁻⁶/K. The same for a, b and c gives 12 ± 9, 25 ± 12 and 51 ± 17 × 10⁻⁶/K. With y the enthalpy in meV, the heat capacity is 11463/41345 = 0.2773 meV/K per atom, or 3.22 ± 0.09 k. The errors are from the blocks' errors, or from the points' scatter about the line where that is larger. These are means over that range with classical nuclei, and a classical harmonic crystal has exactly 3 k.

### Whether it survives

The last frame of each run was relaxed at 0 K, cell and all. A crystal that only vibrated returns to its starting energy, one that gathered defects ends above it, and an end below it is a lower structure or distortion that this box can hold. The framework counts as standing if the order's mean over the atoms is over 0.2 and some element's is over 0.3.

| T (K) | F order | Ge order | Ru order | Hg order | Pb order | Mean order | Relaxed energy (meV/atom) | Relaxed V (Å³/atom) | Atoms off their sites |
| --- | --- | --- | --- | --- | --- | --- | --- | --- | --- |
| 300 | 0.92 | 0.98 | 0.98 | 0.99 | 0.98 | 0.93 | 0.0 | 13.652 | 0 |
| 450 | 0.84 | 0.97 | 0.97 | 0.97 | 0.96 | 0.87 | 0.0 | 13.651 | 0 |
| 575 | 0.81 | 0.96 | 0.97 | 0.98 | 0.95 | 0.85 | 1.9 | 13.706 | 6 F |
| 700 | 0.05 | 0.23 | 0.44 | 0.60 | 0.36 | 0.12 | 21.8 | 15.205 | 150 F, 10 Ge, 10 Ru, 7 Hg, 15 Pb |
| 850 | 0.00 | 0.00 | -0.08 | -0.02 | 0.05 | 0.00 | 24.8 (not fully relaxed) | 17.269 | 165 F, 12 Ge, 12 Ru, 8 Hg, 16 Pb |

The framework stood for 50 ps at 300, 450 and 575 K. It lost most or all of its order at 700 and 850 K, whether by melting, by groups that turn or slide, or by a change of structure. Relaxed at 0 K, the last frame from 300 and 450 K returned to the starting structure. That from 850 K ended 24.8 meV per atom above the starting structure, with 213 atoms more than 0.7 Å from any starting site of their element, and 575 and 700 K gave a higher state too. F changed place at 575 K without travelling far, whether by hops, by groups that turn or by a part that slid.

Lost order needn't be melting: an element whose atoms stay, or that keeps a reflection well above chance (2/√atoms), is still ordered, as when groups turn or layers or chains slide. Its size is the Bragg amplitude per atom, at most 1, over three frames from the last fifth of the run, and only reflections over chance or 0.5 at rest are searched.

| T (K) | element | atoms | beyond 2 Å | beyond 6 Å | its strongest reflection | at rest | at the end | chance can give |
| --- | --- | --- | --- | --- | --- | --- | --- | --- |
| 700 | F | 176 | 96 | 0 | 0 1 -5 | 0.15 | 0.17 | 0.15 |
| 700 | Ge | 12 | 2 | 0 | 1 1 3 | 0.61 | 0.71 | 0.58 |
| 700 | Ru | 12 | 0 | 0 | 0 1 0 | 0.68 | 0.85 | 0.58 |
| 700 | Hg | 8 | 1 | 0 | 1 1 1 | 1.00 | 0.90 | 0.71 |
| 700 | Pb | 16 | 4 | 0 | 1 0 0 | 0.63 | 0.65 | 0.50 |
| 850 | F | 176 | 168 | 92 | 2 3 6 | 0.15 | 0.15 | 0.15 |
| 850 | Ge | 12 | 11 | 7 | 3 1 7 | 0.77 | 0.53 | 0.58 |
| 850 | Ru | 12 | 12 | 6 | 4 1 1 | 0.86 | 0.51 | 0.58 |
| 850 | Hg | 8 | 8 | 2 | 0 0 1 | 1.00 | 0.56 | 0.71 |
| 850 | Pb | 16 | 15 | 6 | 0 2 -1 | 0.68 | 0.41 | 0.50 |

### Thermal motion

The atoms' paths were followed over the last 40 ps of each run.

The mean squared displacement of F, in Å²:

| Time (ps) | 300 K | 450 K | 575 K | 700 K | 850 K |
| --- | --- | --- | --- | --- | --- |
| 0.05 | 0.050 | 0.077 | 0.098 | 0.126 | 0.175 |
| 0.10 | 0.095 | 0.148 | 0.192 | 0.260 | 0.388 |
| 0.15 | 0.122 | 0.193 | 0.253 | 0.370 | 0.614 |
| 0.25 | 0.143 | 0.237 | 0.320 | 0.552 | 1.126 |
| 0.45 | 0.144 | 0.259 | 0.357 | 0.760 | 2.049 |
| 0.75 | 0.131 | 0.243 | 0.348 | 0.933 | 3.208 |
| 1.35 | 0.121 | 0.220 | 0.343 | 1.128 | 4.986 |
| 2.30 | 0.128 | 0.232 | 0.366 | 1.400 | 7.193 |
| 4.00 | 0.129 | 0.231 | 0.402 | 1.734 | 10.606 |
| 6.00 | 0.132 | 0.241 | 0.433 | 2.175 | 14.467 |
| 8.00 | 0.123 | 0.234 | 0.484 | 2.639 | 17.620 |
| 10.00 | 0.128 | 0.237 | 0.527 | 2.881 | 20.950 |
| 12.00 | 0.127 | 0.226 | 0.582 | 3.289 | 23.996 |
| 14.00 | 0.124 | 0.235 | 0.622 | 3.692 | 27.037 |
| 16.00 | 0.125 | 0.227 | 0.691 | 4.116 | 31.229 |

The mean squared displacement of Ge, in Å²:

| Time (ps) | 300 K | 450 K | 575 K | 700 K | 850 K |
| --- | --- | --- | --- | --- | --- |
| 0.05 | 0.014 | 0.021 | 0.028 | 0.038 | 0.062 |
| 0.10 | 0.031 | 0.048 | 0.063 | 0.091 | 0.163 |
| 0.15 | 0.048 | 0.076 | 0.100 | 0.158 | 0.313 |
| 0.25 | 0.064 | 0.106 | 0.140 | 0.273 | 0.683 |
| 0.45 | 0.067 | 0.119 | 0.162 | 0.415 | 1.521 |
| 0.75 | 0.060 | 0.108 | 0.156 | 0.513 | 2.728 |
| 1.35 | 0.049 | 0.091 | 0.141 | 0.623 | 4.813 |
| 2.30 | 0.052 | 0.096 | 0.147 | 0.745 | 7.847 |
| 4.00 | 0.060 | 0.101 | 0.156 | 0.857 | 13.343 |
| 6.00 | 0.057 | 0.099 | 0.141 | 0.965 | 20.063 |
| 8.00 | 0.053 | 0.101 | 0.146 | 1.191 | 25.206 |
| 10.00 | 0.054 | 0.103 | 0.163 | 1.198 | 30.637 |
| 12.00 | 0.057 | 0.094 | 0.155 | 1.330 | 35.768 |
| 14.00 | 0.056 | 0.102 | 0.145 | 1.455 | 41.105 |
| 16.00 | 0.058 | 0.091 | 0.153 | 1.744 | 47.900 |

The mean squared displacement of Ru, in Å²:

| Time (ps) | 300 K | 450 K | 575 K | 700 K | 850 K |
| --- | --- | --- | --- | --- | --- |
| 0.05 | 0.011 | 0.017 | 0.021 | 0.029 | 0.047 |
| 0.10 | 0.028 | 0.043 | 0.055 | 0.074 | 0.118 |
| 0.15 | 0.048 | 0.075 | 0.095 | 0.130 | 0.213 |
| 0.25 | 0.072 | 0.118 | 0.151 | 0.225 | 0.417 |
| 0.45 | 0.076 | 0.141 | 0.183 | 0.348 | 0.813 |
| 0.75 | 0.061 | 0.120 | 0.155 | 0.412 | 1.321 |
| 1.35 | 0.055 | 0.103 | 0.149 | 0.450 | 2.044 |
| 2.30 | 0.061 | 0.111 | 0.156 | 0.529 | 3.011 |
| 4.00 | 0.059 | 0.109 | 0.161 | 0.555 | 4.564 |
| 6.00 | 0.065 | 0.120 | 0.161 | 0.634 | 6.378 |
| 8.00 | 0.057 | 0.112 | 0.155 | 0.717 | 8.488 |
| 10.00 | 0.062 | 0.121 | 0.168 | 0.769 | 10.783 |
| 12.00 | 0.060 | 0.101 | 0.157 | 0.809 | 12.882 |
| 14.00 | 0.060 | 0.118 | 0.159 | 0.948 | 14.773 |
| 16.00 | 0.061 | 0.114 | 0.160 | 0.885 | 18.277 |

The mean squared displacement of Hg, in Å²:

| Time (ps) | 300 K | 450 K | 575 K | 700 K | 850 K |
| --- | --- | --- | --- | --- | --- |
| 0.05 | 0.009 | 0.014 | 0.018 | 0.024 | 0.041 |
| 0.10 | 0.030 | 0.048 | 0.060 | 0.078 | 0.117 |
| 0.15 | 0.054 | 0.088 | 0.111 | 0.145 | 0.217 |
| 0.25 | 0.090 | 0.160 | 0.201 | 0.281 | 0.443 |
| 0.45 | 0.115 | 0.226 | 0.290 | 0.490 | 0.900 |
| 0.75 | 0.090 | 0.200 | 0.264 | 0.622 | 1.485 |
| 1.35 | 0.078 | 0.160 | 0.234 | 0.724 | 2.329 |
| 2.30 | 0.084 | 0.171 | 0.253 | 0.836 | 3.328 |
| 4.00 | 0.088 | 0.163 | 0.258 | 0.962 | 4.892 |
| 6.00 | 0.086 | 0.178 | 0.228 | 1.060 | 6.418 |
| 8.00 | 0.079 | 0.162 | 0.269 | 1.135 | 7.150 |
| 10.00 | 0.081 | 0.191 | 0.276 | 1.196 | 8.052 |
| 12.00 | 0.089 | 0.160 | 0.245 | 1.262 | 9.030 |
| 14.00 | 0.083 | 0.179 | 0.236 | 1.354 | 9.381 |
| 16.00 | 0.068 | 0.168 | 0.247 | 1.375 | 10.723 |

The mean squared displacement of Pb, in Å²:

| Time (ps) | 300 K | 450 K | 575 K | 700 K | 850 K |
| --- | --- | --- | --- | --- | --- |
| 0.05 | 0.008 | 0.013 | 0.016 | 0.022 | 0.038 |
| 0.10 | 0.026 | 0.041 | 0.051 | 0.068 | 0.104 |
| 0.15 | 0.046 | 0.073 | 0.091 | 0.120 | 0.183 |
| 0.25 | 0.076 | 0.125 | 0.156 | 0.221 | 0.354 |
| 0.45 | 0.088 | 0.162 | 0.208 | 0.361 | 0.687 |
| 0.75 | 0.068 | 0.132 | 0.197 | 0.441 | 1.137 |
| 1.35 | 0.059 | 0.114 | 0.176 | 0.491 | 1.819 |
| 2.30 | 0.065 | 0.121 | 0.186 | 0.595 | 2.608 |
| 4.00 | 0.068 | 0.115 | 0.196 | 0.705 | 3.862 |
| 6.00 | 0.072 | 0.127 | 0.186 | 0.865 | 5.118 |
| 8.00 | 0.063 | 0.118 | 0.202 | 0.948 | 6.396 |
| 10.00 | 0.063 | 0.121 | 0.195 | 1.085 | 8.316 |
| 12.00 | 0.073 | 0.120 | 0.175 | 1.181 | 9.468 |
| 14.00 | 0.063 | 0.138 | 0.198 | 1.219 | 11.366 |
| 16.00 | 0.070 | 0.122 | 0.203 | 1.376 | 13.047 |

U is the variance of an atom's position along one direction, for the atoms that kept to one site, with their mean position over each picosecond within 1 Å of it, and B = 8π²U is the thermal factor that diffraction would measure. Their errors are from the scatter among copies of one site, and from how far the run was off its temperature, and are doubled, since the copies don't move independently. The counts and the furthest move compare an atom's mean position in the last picosecond with that in the first, so they leave out vibration and fast turning. D is a sixth of the slope of the mean squared displacement, between a tenth and four tenths of the run. It is resolved if it's over three times its error, from resampling the atoms, and ten atoms went beyond 2 Å, or if it's over twice its error and five went beyond 6 Å. The element then diffuses if two went beyond 6 Å, and otherwise D is an upper limit. Short of that, it changes place if any atom went beyond 2 Å, and strays if over a quarter of its atoms didn't keep to one site. Otherwise it vibrates, off its site if half its atoms ended over 0.5 Å from any. The box counts as shifted if a fifth of every element went beyond 2 Å, or lay off its sites once relaxed (half, if that changed the energy by over 1.5 meV per atom). U and B are then upper limits, and only an element that went half as far again as any other gets a D. A run that lost its order gets no D, which would not be this crystal's.

| T (K) | Element | Atoms | Kept one site | Median from a site (Å) | U (Å²) | B (Å²) | Over 2 Å | Over 6 Å | Furthest (Å) | D (cm²/s) | Verdict |
| --- | --- | --- | --- | --- | --- | --- | --- | --- | --- | --- | --- |
| 300 | F | 176 | 176 | 0.07 | 0.0216 ± 0.0010 | 1.70 ± 0.08 | 0 | 0 | 0.2 | not resolved | vibrates |
| 300 | Ge | 12 | 12 | 0.05 | 0.0093 ± 0.0005 | 0.73 ± 0.04 | 0 | 0 | 0.1 | not resolved | vibrates |
| 300 | Ru | 12 | 12 | 0.06 | 0.0101 ± 0.0007 | 0.80 ± 0.05 | 0 | 0 | 0.1 | not resolved | vibrates |
| 300 | Hg | 8 | 8 | 0.08 | 0.0143 ± 0.0007 | 1.13 ± 0.06 | 0 | 0 | 0.1 | not resolved | vibrates |
| 300 | Pb | 16 | 16 | 0.04 | 0.0111 ± 0.0006 | 0.88 ± 0.05 | 0 | 0 | 0.1 | not resolved | vibrates |
| 450 | F | 176 | 172 | 0.12 | 0.0385 ± 0.0006 | 3.04 ± 0.05 | 0 | 0 | 0.6 | not resolved | vibrates |
| 450 | Ge | 12 | 12 | 0.08 | 0.0167 ± 0.0006 | 1.32 ± 0.05 | 0 | 0 | 0.1 | not resolved | vibrates |
| 450 | Ru | 12 | 12 | 0.06 | 0.0187 ± 0.0008 | 1.47 ± 0.06 | 0 | 0 | 0.1 | not resolved | vibrates |
| 450 | Hg | 8 | 8 | 0.16 | 0.0297 ± 0.0009 | 2.34 ± 0.07 | 0 | 0 | 0.3 | not resolved | vibrates |
| 450 | Pb | 16 | 16 | 0.10 | 0.0206 ± 0.0011 | 1.63 ± 0.09 | 0 | 0 | 0.3 | not resolved | vibrates |
| 575 | F | 176 | 158 | 0.19 | 0.0528 ± 0.0011 | 4.17 ± 0.09 | 12 | 0 | 3.8 | at most 4.00e-7 ± 1.22e-7 | changes place |
| 575 | Ge | 12 | 12 | 0.15 | 0.0245 ± 0.0019 | 1.93 ± 0.15 | 0 | 0 | 0.3 | not resolved | vibrates |
| 575 | Ru | 12 | 12 | 0.09 | 0.0256 ± 0.0010 | 2.02 ± 0.08 | 0 | 0 | 0.2 | not resolved | vibrates |
| 575 | Hg | 8 | 7 | 0.17 | 0.0384 ± 0.0016 | 3.03 ± 0.13 | 0 | 0 | 0.3 | not resolved | vibrates |
| 575 | Pb | 16 | 15 | 0.18 | 0.0302 ± 0.0010 | 2.38 ± 0.08 | 0 | 0 | 0.3 | not resolved | vibrates |
| 700 | F | 176 | 3 | 1.14 | none | none | 96 | 0 | 4.9 | not given | order lost |
| 700 | Ge | 12 | 0 | 1.21 | none | none | 2 | 0 | 2.3 | not given | order lost |
| 700 | Ru | 12 | 0 | 1.08 | none | none | 0 | 0 | 1.9 | not given | order lost |
| 700 | Hg | 8 | 1 | 1.14 | none | none | 1 | 0 | 3.0 | not given | order lost |
| 700 | Pb | 16 | 1 | 1.16 | none | none | 4 | 0 | 2.6 | not given | order lost |
| 850 | F | 176 | 0 | 1.33 | none | none | 168 | 92 | 26.1 | not given | order lost |
| 850 | Ge | 12 | 0 | 2.72 | none | none | 11 | 7 | 25.0 | not given | order lost |
| 850 | Ru | 12 | 0 | 3.21 | none | none | 12 | 6 | 11.5 | not given | order lost |
| 850 | Hg | 8 | 0 | 2.63 | none | none | 8 | 2 | 7.4 | not given | order lost |
| 850 | Pb | 16 | 0 | 2.58 | none | none | 15 | 6 | 8.7 | not given | order lost |

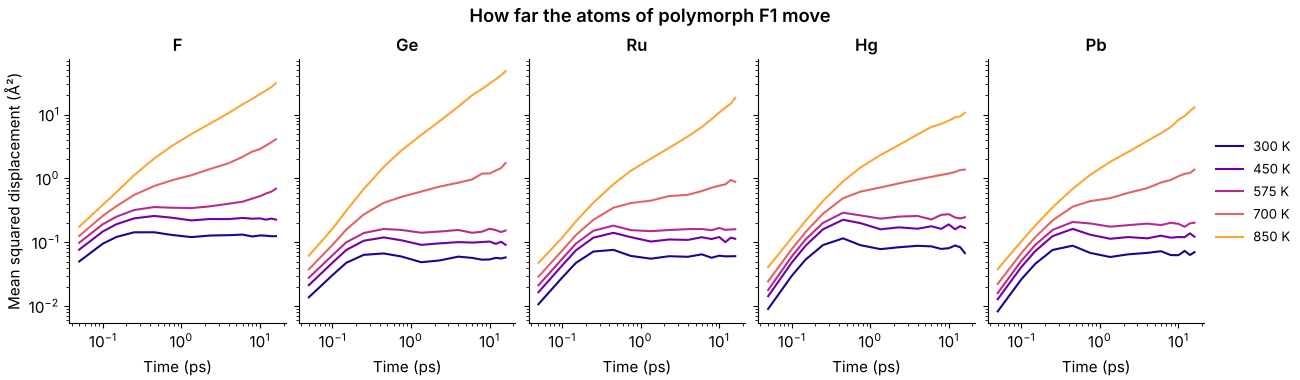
Each element's mean squared displacement against time in polymorph F1, with no defects put in. A level line is bounded motion, such as vibration or a group's turning, and one that keeps rising is hopping, diffusion or the sliding of layers or chains, or, in a run that lost its order, flow.

### Radial distributions

g(r) is the density of one element's atoms at a distance r from another's, over their mean density. It was gathered in the mean cell in steps of 0.05 Å, and is printed in steps of 0.1 Å from the first that isn't empty.

At 300 K:

| r (Å) | F–F | F–Ge | F–Ru | F–Hg | F–Pb | Ge–Ge | Ge–Ru | Ge–Hg | Ge–Pb | Ru–Ru | Ru–Hg | Ru–Pb | Hg–Hg | Hg–Pb | Pb–Pb |
| --- | --- | --- | --- | --- | --- | --- | --- | --- | --- | --- | --- | --- | --- | --- | --- |
| 1.65 | 0 | 4.05 | 0 | 0 | 0 | 0 | 0 | 0 | 0 | 0 | 0 | 0 | 0 | 0 | 0 |
| 1.75 | 0 | 11.55 | 2.05 | 0 | 0 | 0 | 0 | 0 | 0 | 0 | 0 | 0 | 0 | 0 | 0 |
| 1.85 | 0 | 7.77 | 14.26 | 0 | 0.41 | 0 | 0 | 0 | 0 | 0 | 0 | 0 | 0 | 0 | 0 |
| 1.95 | 0 | 1.45 | 7.03 | 0 | 4.51 | 0 | 0 | 0 | 0 | 0 | 0 | 0 | 0 | 0 | 0 |
| 2.05 | 0 | 0.24 | 0.67 | 0.12 | 3.64 | 0 | 0 | 0 | 0 | 0 | 0 | 0 | 0 | 0 | 0 |
| 2.15 | 0 | 0.05 | 0.01 | 1.79 | 3.27 | 0 | 0 | 0 | 0 | 0 | 0 | 0 | 0 | 0 | 0 |
| 2.25 | 0.01 | 0 | 0 | 5.23 | 3.07 | 0 | 0 | 0 | 0 | 0 | 0 | 0 | 0 | 0 | 0 |
| 2.35 | 0.32 | 0 | 0 | 5.43 | 1.69 | 0 | 0 | 0 | 0 | 0 | 0 | 0 | 0 | 0 | 0 |
| 2.45 | 1.54 | 0 | 0 | 3.02 | 1.15 | 0 | 0 | 0 | 0 | 0 | 0 | 0 | 0 | 0 | 0 |
| 2.55 | 2.93 | 0 | 0 | 1.37 | 0.82 | 0 | 0 | 0 | 0 | 0 | 0 | 0 | 0 | 0 | 0 |
| 2.65 | 3.19 | 0.01 | 0 | 0.83 | 0.49 | 0 | 0 | 0 | 0 | 0 | 0 | 0 | 0 | 0 | 0 |
| 2.75 | 2.58 | 0.02 | 0 | 0.59 | 0.46 | 0 | 0 | 0 | 0 | 0 | 0 | 0 | 0 | 0 | 0 |
| 2.85 | 2.03 | 0.04 | 0 | 0.47 | 0.38 | 0 | 0 | 0 | 0 | 0 | 0 | 0 | 0 | 0 | 0 |
| 2.95 | 1.59 | 0.12 | 0 | 0.30 | 0.28 | 0 | 0 | 0 | 0 | 0 | 0 | 0 | 0 | 0 | 0 |
| 3.05 | 1.27 | 0.23 | 0.02 | 0.21 | 0.26 | 0 | 0 | 0 | 0 | 0 | 0 | 0 | 0 | 0 | 0 |
| 3.15 | 0.95 | 0.24 | 0.08 | 0.20 | 0.22 | 0 | 0 | 0 | 0 | 0 | 0 | 0 | 0 | 0 | 0 |
| 3.25 | 0.79 | 0.37 | 0.23 | 0.13 | 0.23 | 0 | 0 | 0 | 0 | 0 | 0 | 0 | 0 | 0 | 0 |
| 3.35 | 0.67 | 0.53 | 0.53 | 0.17 | 0.26 | 0 | 0 | 0 | 0 | 0 | 0 | 0 | 0 | 0 | 0 |
| 3.45 | 0.59 | 0.89 | 0.75 | 0.32 | 0.38 | 0.17 | 0 | 0 | 0.02 | 0 | 0 | 0 | 0 | 0 | 0 |
| 3.55 | 0.67 | 1.55 | 1.18 | 0.39 | 0.48 | 1.85 | 0 | 0 | 0.08 | 0 | 0.04 | 0 | 0 | 0 | 0 |
| 3.65 | 0.73 | 1.95 | 1.22 | 0.62 | 0.80 | 5.44 | 0 | 0.27 | 2.18 | 0 | 0.54 | 0 | 0 | 0 | 0 |
| 3.75 | 0.78 | 1.86 | 1.32 | 0.79 | 0.92 | 2.56 | 0 | 1.43 | 6.82 | 0 | 2.05 | 0.09 | 0 | 0 | 0 |
| 3.85 | 0.68 | 1.68 | 1.38 | 1.13 | 1.08 | 0.28 | 0 | 6.43 | 7.93 | 0 | 5.70 | 1.06 | 0 | 0 | 0 |
| 3.95 | 0.65 | 1.35 | 1.43 | 1.40 | 1.20 | 0 | 0 | 10.64 | 3.38 | 0 | 10.95 | 3.75 | 0 | 0.42 | 0.07 |
| 4.05 | 0.65 | 1.20 | 1.43 | 1.56 | 1.19 | 0 | 0 | 6.02 | 1.47 | 0 | 11.08 | 3.96 | 0 | 1.41 | 1.08 |
| 4.15 | 0.73 | 1.33 | 1.29 | 1.41 | 1.26 | 0 | 0.06 | 1.45 | 1.20 | 0 | 5.99 | 2.88 | 0 | 4.49 | 4.20 |
| 4.25 | 0.79 | 1.20 | 1.31 | 1.49 | 1.37 | 0.04 | 0.42 | 0.23 | 1.08 | 0.04 | 3.32 | 2.24 | 0.09 | 4.12 | 5.54 |
| 4.35 | 0.85 | 1.17 | 1.22 | 1.47 | 1.59 | 0.15 | 1.42 | 0.06 | 1.08 | 0.54 | 2.40 | 2.31 | 0 | 2.40 | 2.57 |
| 4.45 | 0.91 | 1.00 | 1.27 | 1.42 | 1.71 | 1.28 | 1.97 | 0 | 1.03 | 1.46 | 2.09 | 1.10 | 0.70 | 1.43 | 1.53 |
| 4.55 | 0.99 | 0.87 | 1.35 | 1.50 | 1.74 | 1.97 | 2.02 | 0 | 0.86 | 2.20 | 1.68 | 0.46 | 1.72 | 1.35 | 1.14 |
| 4.65 | 0.99 | 0.86 | 1.23 | 1.65 | 1.61 | 2.01 | 2.22 | 0 | 0.90 | 2.24 | 1.13 | 0.17 | 3.22 | 0.65 | 1.27 |
| 4.75 | 1.05 | 0.86 | 1.12 | 1.71 | 1.50 | 0.89 | 3.11 | 0 | 1.32 | 2.20 | 0.94 | 0.24 | 3.03 | 0.21 | 1.06 |
| 4.85 | 1.11 | 0.78 | 0.96 | 1.70 | 1.26 | 0.18 | 4.21 | 0 | 1.48 | 2.38 | 0.60 | 0.68 | 2.64 | 0.21 | 0.92 |
| 4.95 | 1.23 | 0.66 | 0.83 | 1.41 | 1.01 | 0.03 | 4.73 | 0.02 | 1.31 | 1.18 | 0.17 | 1.43 | 1.96 | 0.08 | 1.50 |
| 5.05 | 1.28 | 0.55 | 0.72 | 0.92 | 0.77 | 0 | 4.72 | 0.04 | 1.16 | 0.30 | 0.12 | 2.03 | 1.28 | 0.05 | 1.03 |
| 5.15 | 1.29 | 0.50 | 0.63 | 0.65 | 0.65 | 0 | 3.20 | 0.16 | 0.95 | 0 | 0.04 | 2.10 | 0.82 | 0.35 | 0.88 |
| 5.25 | 1.27 | 0.53 | 0.62 | 0.56 | 0.53 | 0 | 2.06 | 0.51 | 1.13 | 0.02 | 0.04 | 1.90 | 2.42 | 0.58 | 0.37 |
| 5.35 | 1.23 | 0.68 | 0.62 | 0.58 | 0.53 | 0 | 1.45 | 0.94 | 1.02 | 0.07 | 0 | 1.57 | 2.60 | 1.00 | 0.04 |
| 5.45 | 1.16 | 0.91 | 0.67 | 0.69 | 0.60 | 0 | 1.01 | 0.66 | 0.91 | 0.49 | 0 | 1.98 | 2.57 | 1.31 | 0.01 |
| 5.55 | 1.09 | 1.14 | 0.70 | 0.77 | 0.69 | 0 | 0.59 | 0.82 | 0.88 | 1.14 | 0 | 1.51 | 1.16 | 1.04 | 0 |
| 5.65 | 0.99 | 1.20 | 0.75 | 0.92 | 0.72 | 0 | 0.51 | 0.26 | 0.95 | 1.47 | 0 | 1.33 | 1.17 | 0.95 | 0.01 |
| 5.75 | 0.94 | 1.27 | 0.88 | 1.03 | 0.73 | 0 | 0.54 | 0.08 | 1.06 | 0.61 | 0 | 1.27 | 2.11 | 1.03 | 0.14 |
| 5.85 | 0.89 | 1.31 | 1.15 | 0.79 | 0.84 | 0 | 1.01 | 0.02 | 0.97 | 0.42 | 0 | 1.34 | 2.76 | 1.51 | 0.43 |
| 5.95 | 0.86 | 1.31 | 1.50 | 0.58 | 1.03 | 0 | 1.20 | 0.01 | 1.19 | 0.08 | 0 | 1.71 | 3.85 | 2.56 | 0.74 |

At 450 K:

| r (Å) | F–F | F–Ge | F–Ru | F–Hg | F–Pb | Ge–Ge | Ge–Ru | Ge–Hg | Ge–Pb | Ru–Ru | Ru–Hg | Ru–Pb | Hg–Hg | Hg–Pb | Pb–Pb |
| --- | --- | --- | --- | --- | --- | --- | --- | --- | --- | --- | --- | --- | --- | --- | --- |
| 1.55 | 0 | 0.05 | 0 | 0 | 0 | 0 | 0 | 0 | 0 | 0 | 0 | 0 | 0 | 0 | 0 |
| 1.65 | 0 | 4.19 | 0 | 0 | 0 | 0 | 0 | 0 | 0 | 0 | 0 | 0 | 0 | 0 | 0 |
| 1.75 | 0 | 11.12 | 2.55 | 0 | 0 | 0 | 0 | 0 | 0 | 0 | 0 | 0 | 0 | 0 | 0 |
| 1.85 | 0 | 7.67 | 13.45 | 0 | 0.53 | 0 | 0 | 0 | 0 | 0 | 0 | 0 | 0 | 0 | 0 |
| 1.95 | 0 | 1.90 | 7.31 | 0 | 4.29 | 0 | 0 | 0 | 0 | 0 | 0 | 0 | 0 | 0 | 0 |
| 2.05 | 0 | 0.36 | 0.97 | 0.31 | 3.86 | 0 | 0 | 0 | 0 | 0 | 0 | 0 | 0 | 0 | 0 |
| 2.15 | 0 | 0.10 | 0.08 | 2.50 | 3.29 | 0 | 0 | 0 | 0 | 0 | 0 | 0 | 0 | 0 | 0 |
| 2.25 | 0.06 | 0.02 | 0 | 4.81 | 2.81 | 0 | 0 | 0 | 0 | 0 | 0 | 0 | 0 | 0 | 0 |
| 2.35 | 0.47 | 0.02 | 0 | 4.68 | 1.84 | 0 | 0 | 0 | 0 | 0 | 0 | 0 | 0 | 0 | 0 |
| 2.45 | 1.64 | 0 | 0 | 2.61 | 1.20 | 0 | 0 | 0 | 0 | 0 | 0 | 0 | 0 | 0 | 0 |
| 2.55 | 2.82 | 0.01 | 0 | 1.55 | 0.78 | 0 | 0 | 0 | 0 | 0 | 0 | 0 | 0 | 0 | 0 |
| 2.65 | 2.99 | 0 | 0 | 0.94 | 0.54 | 0 | 0 | 0 | 0 | 0 | 0 | 0 | 0 | 0 | 0 |
| 2.75 | 2.47 | 0.03 | 0 | 0.60 | 0.39 | 0 | 0 | 0 | 0 | 0 | 0 | 0 | 0 | 0 | 0 |
| 2.85 | 1.95 | 0.05 | 0 | 0.48 | 0.35 | 0 | 0 | 0 | 0 | 0 | 0 | 0 | 0 | 0 | 0 |
| 2.95 | 1.58 | 0.11 | 0 | 0.34 | 0.36 | 0 | 0 | 0 | 0 | 0 | 0 | 0 | 0 | 0 | 0 |
| 3.05 | 1.25 | 0.17 | 0.02 | 0.28 | 0.31 | 0 | 0 | 0 | 0 | 0 | 0 | 0 | 0 | 0 | 0 |
| 3.15 | 1.01 | 0.21 | 0.07 | 0.28 | 0.26 | 0 | 0 | 0 | 0 | 0 | 0 | 0 | 0 | 0 | 0 |
| 3.25 | 0.81 | 0.37 | 0.30 | 0.24 | 0.24 | 0 | 0 | 0 | 0 | 0 | 0 | 0 | 0 | 0 | 0 |
| 3.35 | 0.70 | 0.48 | 0.44 | 0.24 | 0.30 | 0.06 | 0 | 0 | 0 | 0 | 0.05 | 0 | 0 | 0 | 0 |
| 3.45 | 0.66 | 0.85 | 0.75 | 0.37 | 0.41 | 0.29 | 0 | 0 | 0.02 | 0 | 0.09 | 0 | 0 | 0 | 0 |
| 3.55 | 0.71 | 1.36 | 1.05 | 0.48 | 0.54 | 2.05 | 0 | 0.04 | 0.35 | 0 | 0.37 | 0 | 0 | 0 | 0 |
| 3.65 | 0.76 | 1.76 | 1.30 | 0.62 | 0.67 | 3.73 | 0 | 0.39 | 1.89 | 0 | 0.71 | 0.04 | 0 | 0 | 0 |
| 3.75 | 0.78 | 1.94 | 1.34 | 0.78 | 0.93 | 2.90 | 0 | 2.01 | 5.47 | 0 | 2.79 | 0.15 | 0 | 0 | 0 |
| 3.85 | 0.73 | 1.69 | 1.33 | 1.07 | 1.04 | 1.14 | 0 | 5.63 | 6.81 | 0 | 5.35 | 1.70 | 0 | 0.13 | 0.03 |
| 3.95 | 0.67 | 1.47 | 1.37 | 1.16 | 1.16 | 0.04 | 0 | 9.09 | 4.69 | 0 | 9.19 | 3.79 | 0 | 0.35 | 0.38 |
| 4.05 | 0.68 | 1.33 | 1.23 | 1.39 | 1.24 | 0.13 | 0.02 | 6.25 | 2.18 | 0 | 8.63 | 3.84 | 0 | 1.99 | 1.53 |
| 4.15 | 0.74 | 1.27 | 1.31 | 1.43 | 1.35 | 0.04 | 0.06 | 2.64 | 1.48 | 0 | 6.21 | 2.61 | 0 | 3.93 | 3.86 |
| 4.25 | 0.79 | 1.25 | 1.34 | 1.46 | 1.35 | 0.15 | 0.35 | 0.58 | 1.04 | 0.04 | 4.63 | 2.18 | 0 | 3.58 | 4.59 |
| 4.35 | 0.83 | 1.20 | 1.34 | 1.61 | 1.49 | 0.41 | 1.09 | 0.14 | 1.00 | 0.59 | 2.56 | 1.34 | 0.16 | 2.63 | 3.17 |
| 4.45 | 0.87 | 1.07 | 1.37 | 1.48 | 1.58 | 1.41 | 1.66 | 0 | 0.93 | 1.56 | 1.75 | 1.29 | 0.16 | 1.67 | 1.48 |
| 4.55 | 0.92 | 0.97 | 1.24 | 1.56 | 1.65 | 1.35 | 2.17 | 0 | 1.08 | 2.17 | 1.37 | 0.72 | 0.46 | 0.93 | 1.14 |
| 4.65 | 0.98 | 0.86 | 1.18 | 1.66 | 1.63 | 1.17 | 2.56 | 0 | 1.17 | 2.21 | 1.41 | 0.38 | 1.46 | 0.71 | 0.86 |
| 4.75 | 1.02 | 0.81 | 1.06 | 1.70 | 1.43 | 1.28 | 3.60 | 0 | 1.00 | 1.80 | 1.05 | 0.34 | 2.86 | 0.51 | 1.05 |
| 4.85 | 1.11 | 0.70 | 0.93 | 1.56 | 1.30 | 0.57 | 3.88 | 0.02 | 1.43 | 1.91 | 0.87 | 0.85 | 2.15 | 0.32 | 1.29 |
| 4.95 | 1.19 | 0.62 | 0.84 | 1.26 | 1.07 | 0.23 | 4.12 | 0.06 | 1.29 | 1.55 | 0.90 | 1.18 | 2.57 | 0.27 | 1.43 |
| 5.05 | 1.27 | 0.60 | 0.78 | 0.97 | 0.86 | 0 | 4.04 | 0.12 | 1.26 | 0.50 | 0.37 | 1.61 | 2.60 | 0.32 | 1.02 |
| 5.15 | 1.30 | 0.54 | 0.68 | 0.82 | 0.68 | 0 | 3.23 | 0.37 | 0.96 | 0.26 | 0.36 | 2.03 | 2.45 | 0.43 | 0.80 |
| 5.25 | 1.28 | 0.64 | 0.67 | 0.62 | 0.59 | 0 | 2.52 | 0.40 | 1.10 | 0.10 | 0.12 | 1.99 | 3.21 | 0.64 | 0.62 |
| 5.35 | 1.20 | 0.70 | 0.65 | 0.64 | 0.54 | 0 | 1.76 | 0.49 | 1.10 | 0.12 | 0.04 | 1.86 | 2.36 | 0.77 | 0.19 |
| 5.45 | 1.14 | 0.88 | 0.66 | 0.74 | 0.63 | 0 | 1.39 | 0.57 | 1.02 | 0.45 | 0 | 1.51 | 2.18 | 1.11 | 0.05 |
| 5.55 | 1.08 | 1.03 | 0.70 | 0.81 | 0.68 | 0 | 0.98 | 0.36 | 1.00 | 0.68 | 0 | 1.42 | 1.85 | 0.81 | 0.01 |
| 5.65 | 1.03 | 1.16 | 0.78 | 0.90 | 0.72 | 0 | 0.64 | 0.49 | 0.84 | 0.92 | 0 | 1.46 | 1.68 | 1.15 | 0.07 |
| 5.75 | 0.97 | 1.23 | 0.95 | 0.95 | 0.77 | 0 | 0.64 | 0.41 | 1.02 | 0.76 | 0 | 1.49 | 2.48 | 1.36 | 0.07 |
| 5.85 | 0.92 | 1.23 | 1.19 | 0.81 | 0.86 | 0 | 0.76 | 0.15 | 0.80 | 0.66 | 0 | 1.32 | 3.09 | 1.67 | 0.23 |
| 5.95 | 0.90 | 1.25 | 1.38 | 0.68 | 0.95 | 0 | 1.18 | 0.01 | 0.80 | 0.40 | 0 | 1.31 | 3.29 | 2.24 | 0.43 |

At 575 K:

| r (Å) | F–F | F–Ge | F–Ru | F–Hg | F–Pb | Ge–Ge | Ge–Ru | Ge–Hg | Ge–Pb | Ru–Ru | Ru–Hg | Ru–Pb | Hg–Hg | Hg–Pb | Pb–Pb |
| --- | --- | --- | --- | --- | --- | --- | --- | --- | --- | --- | --- | --- | --- | --- | --- |
| 1.55 | 0 | 0.02 | 0 | 0 | 0 | 0 | 0 | 0 | 0 | 0 | 0 | 0 | 0 | 0 | 0 |
| 1.65 | 0 | 4.58 | 0 | 0 | 0 | 0 | 0 | 0 | 0 | 0 | 0 | 0 | 0 | 0 | 0 |
| 1.75 | 0 | 10.96 | 2.89 | 0 | 0 | 0 | 0 | 0 | 0 | 0 | 0 | 0 | 0 | 0 | 0 |
| 1.85 | 0 | 7.22 | 12.69 | 0 | 0.67 | 0 | 0 | 0 | 0 | 0 | 0 | 0 | 0 | 0 | 0 |
| 1.95 | 0 | 2.14 | 7.52 | 0.03 | 4.23 | 0 | 0 | 0 | 0 | 0 | 0 | 0 | 0 | 0 | 0 |
| 2.05 | 0 | 0.47 | 1.34 | 0.48 | 3.86 | 0 | 0 | 0 | 0 | 0 | 0 | 0 | 0 | 0 | 0 |
| 2.15 | 0.01 | 0.13 | 0.13 | 2.67 | 3.40 | 0 | 0 | 0 | 0 | 0 | 0 | 0 | 0 | 0 | 0 |
| 2.25 | 0.09 | 0.07 | 0 | 4.35 | 2.52 | 0 | 0 | 0 | 0 | 0 | 0 | 0 | 0 | 0 | 0 |
| 2.35 | 0.60 | 0.03 | 0 | 4.11 | 1.75 | 0 | 0 | 0 | 0 | 0 | 0 | 0 | 0 | 0 | 0 |
| 2.45 | 1.68 | 0.03 | 0 | 2.75 | 1.20 | 0 | 0 | 0 | 0 | 0 | 0 | 0 | 0 | 0 | 0 |
| 2.55 | 2.67 | 0.01 | 0 | 1.67 | 0.68 | 0 | 0 | 0 | 0 | 0 | 0 | 0 | 0 | 0 | 0 |
| 2.65 | 2.76 | 0.01 | 0 | 1.02 | 0.58 | 0 | 0 | 0 | 0 | 0 | 0 | 0 | 0 | 0 | 0 |
| 2.75 | 2.44 | 0.03 | 0 | 0.70 | 0.49 | 0 | 0 | 0 | 0 | 0 | 0 | 0 | 0 | 0 | 0 |
| 2.85 | 1.95 | 0.04 | 0 | 0.52 | 0.41 | 0 | 0 | 0 | 0 | 0 | 0 | 0 | 0 | 0 | 0 |
| 2.95 | 1.57 | 0.11 | 0.01 | 0.40 | 0.31 | 0 | 0 | 0 | 0 | 0 | 0 | 0 | 0 | 0 | 0 |
| 3.05 | 1.28 | 0.17 | 0.03 | 0.33 | 0.33 | 0 | 0 | 0 | 0 | 0 | 0 | 0 | 0 | 0 | 0 |
| 3.15 | 1.03 | 0.25 | 0.10 | 0.34 | 0.29 | 0 | 0 | 0 | 0 | 0 | 0 | 0 | 0 | 0 | 0 |
| 3.25 | 0.87 | 0.37 | 0.29 | 0.31 | 0.27 | 0 | 0 | 0 | 0 | 0 | 0 | 0 | 0 | 0 | 0 |
| 3.35 | 0.74 | 0.52 | 0.44 | 0.33 | 0.34 | 0.06 | 0 | 0 | 0.02 | 0 | 0 | 0 | 0 | 0 | 0 |
| 3.45 | 0.72 | 0.86 | 0.67 | 0.40 | 0.46 | 0.36 | 0 | 0.04 | 0.11 | 0 | 0.18 | 0 | 0 | 0 | 0 |
| 3.55 | 0.72 | 1.27 | 0.91 | 0.49 | 0.60 | 1.46 | 0 | 0.21 | 0.46 | 0 | 0.67 | 0 | 0 | 0 | 0 |
| 3.65 | 0.76 | 1.47 | 1.08 | 0.62 | 0.67 | 3.47 | 0 | 0.76 | 1.77 | 0 | 1.12 | 0.06 | 0 | 0 | 0 |
| 3.75 | 0.78 | 1.71 | 1.19 | 0.70 | 0.81 | 3.04 | 0 | 2.00 | 4.41 | 0 | 2.80 | 0.40 | 0 | 0 | 0 |
| 3.85 | 0.72 | 1.67 | 1.39 | 0.94 | 1.08 | 1.10 | 0.02 | 6.23 | 5.90 | 0 | 5.27 | 0.97 | 0 | 0.24 | 0.08 |
| 3.95 | 0.68 | 1.62 | 1.36 | 1.11 | 1.13 | 0.55 | 0.02 | 7.20 | 4.53 | 0 | 7.46 | 3.23 | 0 | 0.51 | 0.33 |
| 4.05 | 0.66 | 1.46 | 1.42 | 1.34 | 1.14 | 0.22 | 0 | 5.69 | 3.18 | 0 | 7.69 | 3.77 | 0.19 | 2.09 | 1.65 |
| 4.15 | 0.73 | 1.35 | 1.45 | 1.43 | 1.33 | 0.08 | 0.23 | 2.88 | 1.81 | 0 | 6.86 | 3.12 | 0 | 3.45 | 3.24 |
| 4.25 | 0.78 | 1.25 | 1.43 | 1.54 | 1.44 | 0.35 | 0.49 | 1.39 | 1.30 | 0.08 | 4.63 | 2.21 | 0.09 | 3.42 | 4.02 |
| 4.35 | 0.83 | 1.17 | 1.36 | 1.54 | 1.45 | 0.45 | 0.99 | 0.45 | 1.24 | 0.60 | 2.62 | 1.47 | 0.34 | 2.81 | 3.34 |
| 4.45 | 0.86 | 1.11 | 1.34 | 1.59 | 1.59 | 1.22 | 1.27 | 0.03 | 1.16 | 0.89 | 2.52 | 1.12 | 0.73 | 1.72 | 2.14 |
| 4.55 | 0.91 | 0.98 | 1.26 | 1.68 | 1.64 | 1.20 | 1.80 | 0.08 | 1.05 | 1.61 | 1.67 | 0.77 | 1.46 | 0.93 | 1.20 |
| 4.65 | 0.99 | 0.90 | 1.20 | 1.63 | 1.56 | 1.28 | 2.32 | 0.02 | 1.02 | 2.23 | 1.40 | 0.60 | 1.70 | 0.76 | 0.94 |
| 4.75 | 1.05 | 0.78 | 1.09 | 1.64 | 1.48 | 1.13 | 3.24 | 0 | 1.03 | 2.36 | 1.20 | 0.78 | 1.21 | 0.42 | 0.90 |
| 4.85 | 1.11 | 0.75 | 0.95 | 1.42 | 1.28 | 0.57 | 3.50 | 0.07 | 1.27 | 2.05 | 0.77 | 0.79 | 2.72 | 0.49 | 1.31 |
| 4.95 | 1.18 | 0.69 | 0.84 | 1.24 | 1.06 | 0.26 | 4.63 | 0 | 1.23 | 1.31 | 0.85 | 1.31 | 3.33 | 0.29 | 1.43 |
| 5.05 | 1.24 | 0.61 | 0.75 | 1.00 | 0.87 | 0.17 | 4.27 | 0.12 | 1.09 | 0.89 | 0.42 | 1.40 | 3.13 | 0.39 | 1.05 |
| 5.15 | 1.27 | 0.58 | 0.68 | 0.87 | 0.71 | 0.03 | 3.49 | 0.18 | 1.30 | 0.43 | 0.36 | 1.99 | 2.35 | 0.50 | 0.87 |
| 5.25 | 1.24 | 0.67 | 0.67 | 0.78 | 0.64 | 0 | 2.95 | 0.33 | 1.15 | 0.41 | 0.16 | 2.01 | 1.97 | 0.55 | 0.55 |
| 5.35 | 1.20 | 0.74 | 0.66 | 0.65 | 0.61 | 0 | 2.00 | 0.45 | 0.86 | 0.22 | 0.13 | 1.92 | 2.01 | 0.71 | 0.28 |
| 5.45 | 1.16 | 0.86 | 0.63 | 0.68 | 0.67 | 0 | 1.33 | 0.61 | 0.79 | 0.69 | 0.11 | 1.54 | 1.61 | 0.89 | 0.22 |
| 5.55 | 1.11 | 0.96 | 0.70 | 0.81 | 0.68 | 0 | 0.75 | 0.45 | 0.99 | 0.46 | 0.05 | 1.81 | 1.92 | 1.10 | 0.04 |
| 5.65 | 1.03 | 1.07 | 0.77 | 0.88 | 0.74 | 0 | 0.67 | 0.40 | 0.89 | 0.60 | 0.02 | 1.35 | 1.66 | 1.18 | 0.08 |
| 5.75 | 0.95 | 1.21 | 0.92 | 0.83 | 0.81 | 0 | 0.69 | 0.37 | 0.98 | 0.73 | 0 | 1.44 | 2.21 | 1.24 | 0.18 |
| 5.85 | 0.96 | 1.18 | 1.07 | 0.84 | 0.82 | 0 | 0.81 | 0.23 | 0.96 | 0.64 | 0 | 1.33 | 2.56 | 1.35 | 0.38 |
| 5.95 | 0.92 | 1.25 | 1.32 | 0.69 | 0.92 | 0 | 1.07 | 0.18 | 1.28 | 0.38 | 0 | 1.14 | 2.80 | 1.52 | 0.57 |

At 700 K:

| r (Å) | F–F | F–Ge | F–Ru | F–Hg | F–Pb | Ge–Ge | Ge–Ru | Ge–Hg | Ge–Pb | Ru–Ru | Ru–Hg | Ru–Pb | Hg–Hg | Hg–Pb | Pb–Pb |
| --- | --- | --- | --- | --- | --- | --- | --- | --- | --- | --- | --- | --- | --- | --- | --- |
| 1.55 | 0 | 0.27 | 0 | 0 | 0 | 0 | 0 | 0 | 0 | 0 | 0 | 0 | 0 | 0 | 0 |
| 1.65 | 0 | 6.89 | 0.02 | 0 | 0 | 0 | 0 | 0 | 0 | 0 | 0 | 0 | 0 | 0 | 0 |
| 1.75 | 0 | 11.35 | 3.63 | 0 | 0 | 0 | 0 | 0 | 0 | 0 | 0 | 0 | 0 | 0 | 0 |
| 1.85 | 0 | 5.73 | 13.23 | 0.01 | 0.88 | 0 | 0 | 0 | 0 | 0 | 0 | 0 | 0 | 0 | 0 |
| 1.95 | 0 | 1.74 | 8.01 | 0.21 | 4.60 | 0 | 0 | 0 | 0 | 0 | 0 | 0 | 0 | 0 | 0 |
| 2.05 | 0 | 0.49 | 1.87 | 1.27 | 4.51 | 0 | 0 | 0 | 0 | 0 | 0 | 0 | 0 | 0 | 0 |
| 2.15 | 0.01 | 0.12 | 0.17 | 2.96 | 3.46 | 0 | 0 | 0 | 0 | 0 | 0 | 0 | 0 | 0 | 0 |
| 2.25 | 0.17 | 0.06 | 0.01 | 4.21 | 2.46 | 0 | 0 | 0 | 0 | 0 | 0 | 0 | 0 | 0 | 0 |
| 2.35 | 0.66 | 0.05 | 0 | 3.36 | 1.63 | 0 | 0 | 0 | 0 | 0 | 0 | 0 | 0 | 0 | 0 |
| 2.45 | 1.58 | 0.04 | 0 | 2.46 | 1.16 | 0 | 0 | 0 | 0 | 0 | 0 | 0 | 0 | 0 | 0 |
| 2.55 | 2.48 | 0.04 | 0 | 1.58 | 0.93 | 0 | 0 | 0 | 0 | 0 | 0 | 0 | 0 | 0 | 0 |
| 2.65 | 2.69 | 0.05 | 0 | 0.95 | 0.65 | 0 | 0 | 0 | 0 | 0 | 0 | 0 | 0 | 0 | 0 |
| 2.75 | 2.36 | 0.09 | 0 | 0.87 | 0.47 | 0 | 0 | 0 | 0 | 0 | 0 | 0 | 0 | 0 | 0 |
| 2.85 | 1.87 | 0.14 | 0 | 0.60 | 0.39 | 0 | 0 | 0 | 0 | 0 | 0 | 0 | 0 | 0 | 0 |
| 2.95 | 1.55 | 0.19 | 0.01 | 0.46 | 0.32 | 0 | 0 | 0.07 | 0 | 0 | 0 | 0 | 0 | 0 | 0 |
| 3.05 | 1.21 | 0.21 | 0.05 | 0.45 | 0.29 | 0 | 0 | 0.62 | 0.03 | 0 | 0 | 0.03 | 0 | 0 | 0 |
| 3.15 | 1.02 | 0.30 | 0.09 | 0.43 | 0.30 | 0 | 0 | 1.24 | 0.23 | 0 | 0 | 0.03 | 0 | 0 | 0 |
| 3.25 | 0.90 | 0.39 | 0.19 | 0.47 | 0.37 | 0 | 0 | 1.26 | 0.58 | 0 | 0.33 | 0.03 | 0 | 0.12 | 0 |
| 3.35 | 0.80 | 0.57 | 0.39 | 0.48 | 0.42 | 0 | 0 | 1.09 | 0.94 | 0 | 0.31 | 0.23 | 0 | 0.08 | 0.04 |
| 3.45 | 0.76 | 0.64 | 0.53 | 0.56 | 0.52 | 0.20 | 0 | 1.63 | 0.93 | 0 | 1.17 | 0.44 | 0 | 0.29 | 0.15 |
| 3.55 | 0.77 | 0.80 | 0.81 | 0.66 | 0.63 | 0.99 | 0.03 | 1.16 | 0.99 | 0 | 1.90 | 0.99 | 0 | 0.56 | 0.17 |
| 3.65 | 0.81 | 0.95 | 0.92 | 0.80 | 0.75 | 0.99 | 0.03 | 1.18 | 1.82 | 0 | 1.79 | 1.45 | 0 | 0.53 | 0.33 |
| 3.75 | 0.87 | 1.03 | 1.09 | 0.86 | 0.87 | 0.73 | 0.03 | 2.32 | 2.75 | 0 | 3.94 | 2.09 | 0 | 0.62 | 0.59 |
| 3.85 | 0.80 | 1.16 | 1.24 | 0.95 | 0.96 | 0.11 | 0.08 | 3.07 | 2.77 | 0 | 4.25 | 3.24 | 0 | 1.33 | 0.89 |
| 3.95 | 0.71 | 1.23 | 1.28 | 1.06 | 1.03 | 0.20 | 0.10 | 3.48 | 3.33 | 0 | 6.97 | 3.30 | 0.11 | 2.40 | 1.60 |
| 4.05 | 0.70 | 1.33 | 1.32 | 1.07 | 1.11 | 0.28 | 0.09 | 2.77 | 2.92 | 0 | 6.79 | 3.51 | 0.21 | 2.35 | 1.90 |
| 4.15 | 0.75 | 1.36 | 1.33 | 1.31 | 1.20 | 0.45 | 0.31 | 2.55 | 1.54 | 0.05 | 5.29 | 2.17 | 0.31 | 2.90 | 2.59 |
| 4.25 | 0.75 | 1.33 | 1.40 | 1.43 | 1.22 | 0.56 | 0.28 | 1.91 | 1.18 | 0.13 | 3.49 | 1.42 | 0.29 | 2.16 | 2.62 |
| 4.35 | 0.80 | 1.34 | 1.32 | 1.38 | 1.33 | 0.99 | 0.82 | 0.74 | 1.06 | 0.29 | 2.54 | 0.88 | 0.46 | 1.60 | 1.69 |
| 4.45 | 0.83 | 1.31 | 1.37 | 1.47 | 1.38 | 0.99 | 1.16 | 0.83 | 0.99 | 0.43 | 1.27 | 0.59 | 1.15 | 0.75 | 1.24 |
| 4.55 | 0.89 | 1.28 | 1.27 | 1.56 | 1.40 | 0.64 | 1.30 | 0.88 | 0.79 | 0.86 | 0.96 | 0.62 | 1.01 | 0.59 | 0.74 |
| 4.65 | 0.95 | 1.18 | 1.15 | 1.62 | 1.41 | 0.76 | 1.60 | 0.57 | 1.04 | 0.87 | 1.29 | 0.80 | 0.73 | 0.55 | 0.59 |
| 4.75 | 1.03 | 1.04 | 1.13 | 1.54 | 1.31 | 0.86 | 2.47 | 0.44 | 1.28 | 1.31 | 0.75 | 0.80 | 1.48 | 0.41 | 0.89 |
| 4.85 | 1.10 | 1.03 | 1.00 | 1.43 | 1.23 | 0.56 | 2.62 | 0.32 | 1.13 | 1.79 | 0.52 | 0.74 | 1.56 | 0.47 | 0.48 |
| 4.95 | 1.16 | 0.86 | 0.89 | 1.33 | 1.01 | 0.64 | 2.59 | 0.48 | 1.18 | 1.94 | 0.64 | 0.98 | 1.64 | 0.82 | 0.28 |
| 5.05 | 1.18 | 0.87 | 0.85 | 1.10 | 0.99 | 1.01 | 3.23 | 0.41 | 1.22 | 1.92 | 0.27 | 0.92 | 1.98 | 0.84 | 0.48 |
| 5.15 | 1.21 | 0.81 | 0.78 | 0.96 | 0.90 | 0.79 | 2.77 | 0.66 | 1.57 | 1.53 | 0.37 | 1.20 | 1.71 | 0.64 | 0.68 |
| 5.25 | 1.21 | 0.81 | 0.73 | 0.74 | 0.89 | 0.74 | 2.81 | 0.42 | 1.31 | 1.05 | 0.51 | 1.13 | 2.10 | 0.90 | 0.56 |
| 5.35 | 1.20 | 0.84 | 0.72 | 0.72 | 0.80 | 0.81 | 2.31 | 0.51 | 1.51 | 0.95 | 0.45 | 1.18 | 2.39 | 0.98 | 0.53 |
| 5.45 | 1.14 | 0.89 | 0.79 | 0.72 | 0.81 | 0.76 | 2.19 | 0.33 | 1.42 | 0.65 | 0.35 | 1.20 | 2.13 | 1.12 | 0.72 |
| 5.55 | 1.10 | 0.85 | 0.84 | 0.83 | 0.86 | 0.73 | 2.13 | 0.38 | 1.27 | 0.68 | 0.59 | 1.12 | 2.44 | 1.17 | 0.81 |
| 5.65 | 1.06 | 0.89 | 0.84 | 0.81 | 0.85 | 0.54 | 2.04 | 0.55 | 1.04 | 0.46 | 0.48 | 1.29 | 2.42 | 1.11 | 0.79 |
| 5.75 | 1.01 | 0.97 | 0.97 | 0.84 | 0.92 | 0.52 | 1.99 | 0.49 | 1.04 | 0.24 | 0.50 | 1.18 | 2.17 | 1.36 | 0.84 |
| 5.85 | 0.99 | 1.02 | 1.13 | 0.94 | 0.94 | 0.61 | 1.60 | 0.41 | 1.01 | 0.52 | 0.48 | 0.94 | 2.51 | 1.33 | 0.88 |
| 5.95 | 0.96 | 1.06 | 1.16 | 0.93 | 0.89 | 0.62 | 1.57 | 0.33 | 1.07 | 0.22 | 0.58 | 0.96 | 2.18 | 1.03 | 0.79 |

At 850 K:

| r (Å) | F–F | F–Ge | F–Ru | F–Hg | F–Pb | Ge–Ge | Ge–Ru | Ge–Hg | Ge–Pb | Ru–Ru | Ru–Hg | Ru–Pb | Hg–Hg | Hg–Pb | Pb–Pb |
| --- | --- | --- | --- | --- | --- | --- | --- | --- | --- | --- | --- | --- | --- | --- | --- |
| 1.55 | 0 | 1.24 | 0 | 0 | 0 | 0 | 0 | 0 | 0 | 0 | 0 | 0 | 0 | 0 | 0 |
| 1.65 | 0 | 13.07 | 0.12 | 0 | 0 | 0 | 0 | 0 | 0 | 0 | 0 | 0 | 0 | 0 | 0 |
| 1.75 | 0 | 11.55 | 5.88 | 0 | 0 | 0 | 0 | 0 | 0 | 0 | 0 | 0 | 0 | 0 | 0 |
| 1.85 | 0 | 2.70 | 16.19 | 0.10 | 0.94 | 0 | 0 | 0 | 0 | 0 | 0 | 0 | 0 | 0 | 0 |
| 1.95 | 0 | 0.76 | 8.73 | 1.04 | 5.13 | 0 | 0 | 0 | 0 | 0 | 0 | 0 | 0 | 0 | 0 |
| 2.05 | 0 | 0.26 | 2.39 | 2.72 | 5.96 | 0 | 0 | 0 | 0 | 0 | 0 | 0 | 0 | 0 | 0 |
| 2.15 | 0.05 | 0.09 | 0.47 | 3.33 | 3.91 | 0 | 0 | 0 | 0 | 0 | 0 | 0 | 0 | 0 | 0 |
| 2.25 | 0.18 | 0.11 | 0.07 | 3.46 | 2.37 | 0 | 0 | 0 | 0 | 0 | 0 | 0 | 0 | 0 | 0 |
| 2.35 | 0.69 | 0.05 | 0.04 | 2.82 | 1.92 | 0 | 0 | 0 | 0 | 0 | 0 | 0 | 0 | 0 | 0 |
| 2.45 | 1.49 | 0.06 | 0.01 | 2.41 | 1.37 | 0 | 0 | 0 | 0 | 0 | 0 | 0 | 0 | 0 | 0 |
| 2.55 | 2.32 | 0.08 | 0 | 1.59 | 1.08 | 0 | 0 | 0 | 0 | 0 | 0 | 0 | 0 | 0 | 0 |
| 2.65 | 2.58 | 0.10 | 0 | 1.39 | 0.87 | 0 | 0 | 0 | 0 | 0 | 0 | 0 | 0 | 0 | 0 |
| 2.75 | 2.47 | 0.10 | 0 | 1.00 | 0.70 | 0 | 0 | 0 | 0 | 0 | 0 | 0 | 0 | 0 | 0 |
| 2.85 | 2.02 | 0.16 | 0.01 | 0.83 | 0.59 | 0 | 0 | 0 | 0 | 0 | 0 | 0 | 0 | 0 | 0 |
| 2.95 | 1.58 | 0.16 | 0.01 | 0.65 | 0.36 | 0 | 0 | 0.09 | 0.04 | 0 | 0.25 | 0 | 0 | 0 | 0 |
| 3.05 | 1.25 | 0.25 | 0.05 | 0.76 | 0.42 | 0 | 0 | 0.16 | 0 | 0 | 0.39 | 0 | 0 | 0.12 | 0 |
| 3.15 | 1.00 | 0.33 | 0.09 | 0.58 | 0.41 | 0 | 0 | 0.44 | 0.04 | 0 | 1.25 | 0.11 | 0.22 | 0.28 | 0.06 |
| 3.25 | 0.90 | 0.37 | 0.14 | 0.70 | 0.43 | 0 | 0 | 1.18 | 0.31 | 0 | 2.15 | 0.34 | 0.20 | 0.67 | 0 |
| 3.35 | 0.80 | 0.48 | 0.24 | 0.60 | 0.45 | 0 | 0 | 0.91 | 0.26 | 0 | 3.00 | 0.78 | 0.39 | 1.32 | 0.29 |
| 3.45 | 0.78 | 0.63 | 0.38 | 0.65 | 0.52 | 0.08 | 0.04 | 1.11 | 0.40 | 0 | 3.02 | 1.23 | 0.56 | 1.57 | 0.46 |
| 3.55 | 0.79 | 0.82 | 0.52 | 0.71 | 0.60 | 0.24 | 0 | 1.39 | 0.61 | 0 | 2.22 | 1.77 | 1.05 | 1.88 | 0.65 |
| 3.65 | 0.89 | 0.75 | 0.66 | 0.79 | 0.64 | 0.36 | 0.18 | 1.92 | 0.49 | 0 | 3.31 | 1.54 | 1.15 | 1.65 | 1.11 |
| 3.75 | 0.93 | 0.77 | 0.78 | 0.89 | 0.81 | 0.35 | 0.17 | 1.61 | 0.91 | 0 | 2.86 | 1.77 | 1.73 | 2.03 | 1.60 |
| 3.85 | 0.86 | 0.88 | 0.80 | 0.93 | 0.84 | 0.33 | 0.23 | 1.48 | 1.21 | 0 | 2.97 | 2.20 | 2.22 | 3.11 | 2.40 |
| 3.95 | 0.80 | 0.96 | 1.00 | 0.96 | 0.99 | 0.75 | 0.16 | 1.74 | 0.98 | 0 | 2.01 | 2.25 | 1.70 | 2.36 | 2.07 |
| 4.05 | 0.76 | 1.05 | 1.04 | 1.03 | 1.07 | 0.59 | 0.18 | 1.97 | 1.36 | 0 | 2.32 | 2.36 | 1.88 | 3.38 | 2.71 |
| 4.15 | 0.78 | 1.07 | 1.17 | 1.00 | 1.00 | 0.79 | 0.68 | 1.78 | 0.83 | 0 | 1.66 | 2.25 | 1.15 | 2.78 | 4.01 |
| 4.25 | 0.80 | 1.13 | 1.24 | 1.27 | 1.15 | 1.18 | 0.30 | 1.50 | 0.81 | 0.16 | 1.42 | 1.62 | 1.33 | 2.22 | 4.17 |
| 4.35 | 0.79 | 1.14 | 1.29 | 1.19 | 1.18 | 1.14 | 0.72 | 0.93 | 0.75 | 0.21 | 1.20 | 1.41 | 1.05 | 1.91 | 3.08 |
| 4.45 | 0.82 | 1.09 | 1.29 | 1.23 | 1.20 | 2.02 | 1.15 | 0.82 | 0.74 | 0.44 | 0.81 | 0.98 | 1.21 | 1.00 | 1.97 |
| 4.55 | 0.85 | 1.05 | 1.30 | 1.35 | 1.33 | 1.74 | 1.13 | 0.92 | 0.76 | 0.19 | 0.81 | 0.90 | 1.17 | 1.32 | 1.16 |
| 4.65 | 0.91 | 1.06 | 1.16 | 1.38 | 1.33 | 1.57 | 1.31 | 0.88 | 0.78 | 0.54 | 0.54 | 0.76 | 0.61 | 0.61 | 1.09 |
| 4.75 | 0.96 | 0.99 | 1.12 | 1.42 | 1.31 | 1.47 | 1.32 | 0.87 | 1.09 | 0.69 | 0.46 | 0.73 | 0.78 | 0.66 | 0.90 |
| 4.85 | 1.00 | 1.02 | 1.07 | 1.33 | 1.29 | 1.33 | 1.35 | 0.69 | 1.06 | 0.79 | 0.56 | 0.81 | 1.03 | 0.35 | 0.65 |
| 4.95 | 1.05 | 1.00 | 1.04 | 1.32 | 1.23 | 2.19 | 1.51 | 0.63 | 1.28 | 0.92 | 0.57 | 0.64 | 0.81 | 0.74 | 0.63 |
| 5.05 | 1.11 | 0.93 | 0.99 | 1.19 | 1.13 | 1.80 | 1.66 | 0.86 | 1.23 | 1.46 | 0.63 | 0.92 | 0.52 | 0.69 | 0.77 |
| 5.15 | 1.12 | 0.97 | 0.98 | 1.12 | 1.16 | 1.62 | 1.49 | 0.86 | 1.05 | 1.77 | 0.47 | 1.02 | 0.91 | 0.50 | 0.75 |
| 5.25 | 1.13 | 0.95 | 0.91 | 1.11 | 1.03 | 1.49 | 1.58 | 0.77 | 1.02 | 1.63 | 0.69 | 1.24 | 0.64 | 0.92 | 0.70 |
| 5.35 | 1.13 | 0.93 | 0.95 | 1.03 | 1.00 | 1.50 | 1.59 | 0.69 | 1.02 | 2.49 | 0.64 | 1.13 | 1.15 | 0.92 | 0.57 |
| 5.45 | 1.13 | 0.95 | 0.91 | 0.98 | 0.97 | 1.44 | 1.86 | 0.71 | 1.37 | 2.31 | 0.37 | 1.15 | 1.40 | 0.83 | 0.85 |
| 5.55 | 1.09 | 0.97 | 0.91 | 0.88 | 0.95 | 1.27 | 1.63 | 0.93 | 1.20 | 2.00 | 0.69 | 1.25 | 1.07 | 0.85 | 0.69 |
| 5.65 | 1.08 | 1.03 | 1.01 | 0.91 | 0.92 | 1.22 | 1.44 | 0.71 | 1.20 | 2.02 | 0.89 | 0.85 | 0.62 | 1.08 | 0.93 |
| 5.75 | 1.05 | 0.99 | 0.95 | 0.85 | 0.94 | 1.56 | 1.53 | 0.66 | 1.10 | 1.74 | 0.71 | 1.25 | 1.00 | 0.95 | 0.98 |
| 5.85 | 1.02 | 1.00 | 1.03 | 0.92 | 1.01 | 0.94 | 1.18 | 0.85 | 0.97 | 1.37 | 0.86 | 1.33 | 1.61 | 1.04 | 0.87 |
| 5.95 | 1.03 | 1.09 | 1.10 | 0.97 | 0.99 | 1.21 | 1.21 | 0.70 | 1.02 | 1.76 | 0.79 | 0.87 | 1.37 | 1.41 | 0.96 |

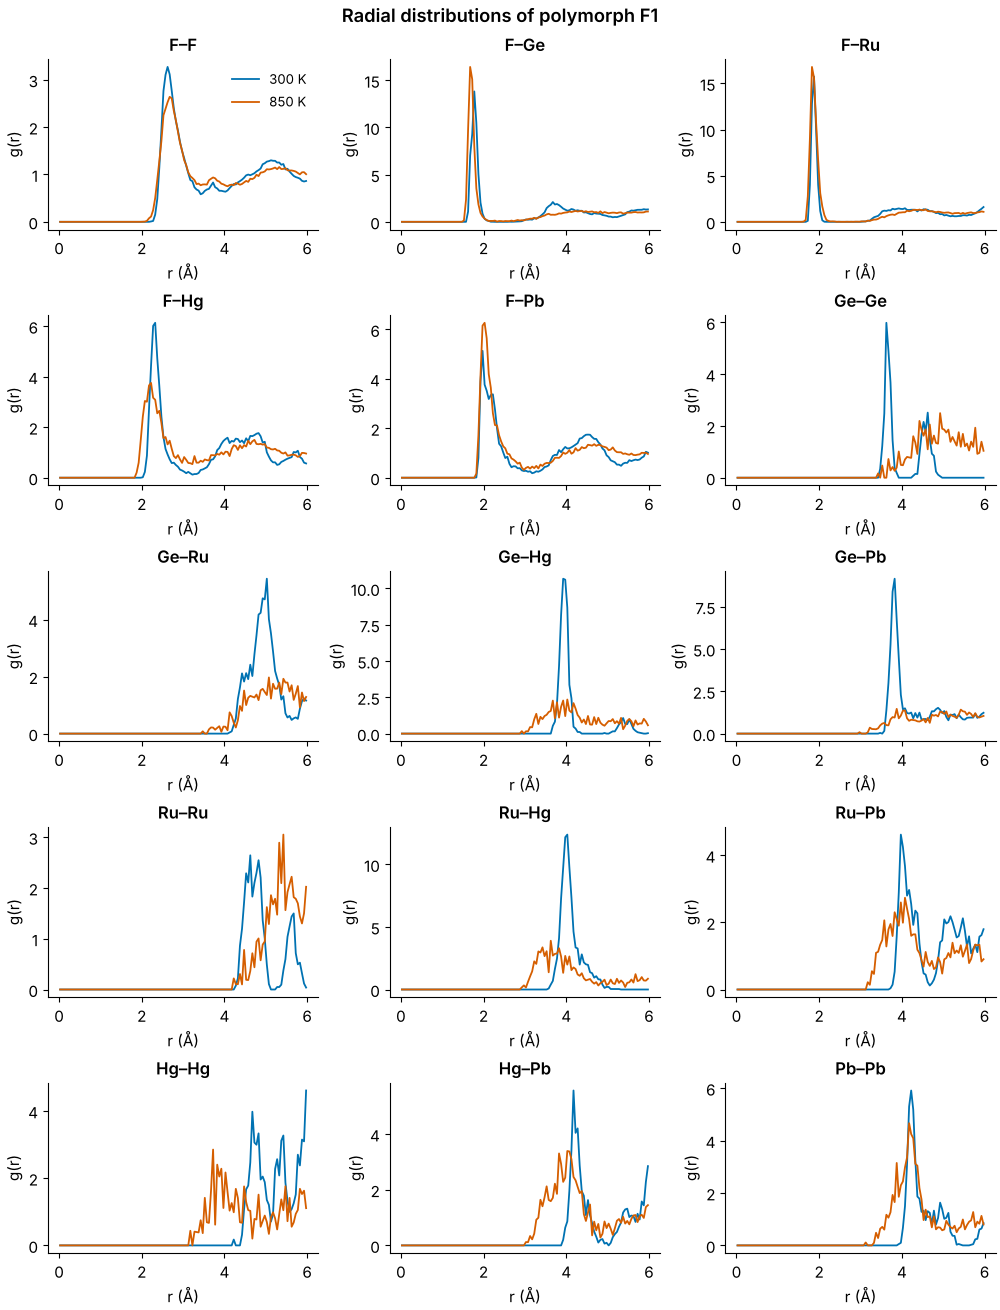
The radial distribution of each pair of elements in polymorph F1, at 300 and 850 K.

The number of neighbours is the integral of 4πr²ρ g(r) out to the minimum after the first peak, on the finer steps. A peak under 0.8 doesn't count, and a pair is left out unless g(r), smoothed, then falls to under 1 and under 0.6 of the peak within the range gathered.

| T (K) | Pair | Peak (Å) | Height | Minimum (Å) | Of the second round the first | Of the first round the second |
| --- | --- | --- | --- | --- | --- | --- |
| 300 | F–F | 2.62 | 3.3 | 3.45 | 10.14 | 10.14 |
| 450 | F–F | 2.62 | 3.1 | 4.00 | 13.77 | 13.77 |
| 575 | F–F | 2.58 | 2.9 | 4.05 | 14.03 | 14.03 |
| 700 | F–F | 2.62 | 2.8 | 4.05 | 12.93 | 12.93 |
| 850 | F–F | 2.68 | 2.6 | 4.10 | 10.92 | 10.92 |
| 300 | F–Ge | 1.78 | 13.8 | 2.40 | 0.39 | 5.67 |
| 450 | F–Ge | 1.78 | 12.3 | 2.50 | 0.39 | 5.66 |
| 575 | F–Ge | 1.78 | 11.0 | 2.60 | 0.39 | 5.66 |
| 700 | F–Ge | 1.73 | 12.2 | 2.50 | 0.36 | 5.26 |
| 850 | F–Ge | 1.68 | 16.4 | 2.45 | 0.30 | 4.44 |
| 300 | F–Ru | 1.88 | 15.7 | 2.30 | 0.41 | 6.00 |
| 450 | F–Ru | 1.88 | 14.4 | 2.35 | 0.41 | 6.00 |
| 575 | F–Ru | 1.88 | 12.8 | 2.40 | 0.41 | 6.00 |
| 700 | F–Ru | 1.88 | 13.5 | 2.40 | 0.41 | 6.00 |
| 850 | F–Ru | 1.83 | 16.8 | 2.65 | 0.41 | 6.00 |
| 300 | F–Hg | 2.33 | 6.1 | 3.30 | 0.37 | 8.11 |
| 450 | F–Hg | 2.33 | 5.1 | 3.30 | 0.36 | 8.00 |
| 575 | F–Hg | 2.33 | 4.7 | 3.25 | 0.36 | 7.90 |
| 700 | F–Hg | 2.27 | 4.7 | 3.20 | 0.33 | 7.24 |
| 850 | F–Hg | 2.23 | 3.8 | 3.20 | 0.30 | 6.59 |
| 300 | F–Pb | 1.98 | 5.1 | 3.20 | 0.67 | 7.32 |
| 450 | F–Pb | 1.98 | 4.7 | 3.25 | 0.67 | 7.36 |
| 575 | F–Pb | 1.98 | 4.7 | 3.20 | 0.65 | 7.16 |
| 700 | F–Pb | 1.98 | 5.0 | 3.10 | 0.61 | 6.70 |
| 850 | F–Pb | 2.02 | 6.3 | 3.05 | 0.57 | 6.25 |
| 300 | Ge–Ge | 3.62 | 6.0 | 4.05 | 0.67 | 0.67 |
| 450 | Ge–Ge | 3.68 | 4.2 | 4.20 | 0.67 | 0.67 |
| 575 | Ge–Ge | 3.62 | 3.7 | 4.15 | 0.66 | 0.66 |
| 700 | Ge–Ge | 3.73 | 1.2 | 3.90 | 0.17 | 0.17 |
| 300 | Ge–Ru | 5.03 | 5.4 | 5.70 | 3.95 | 3.95 |
| 450 | Ge–Ru | 4.98 | 4.5 | 5.75 | 4.01 | 4.01 |
| 575 | Ge–Ru | 4.93 | 5.4 | 5.70 | 3.93 | 3.93 |
| 300 | Ge–Hg | 3.93 | 10.7 | 4.50 | 1.33 | 2.00 |
| 450 | Ge–Hg | 3.98 | 9.8 | 4.55 | 1.33 | 2.00 |
| 575 | Ge–Hg | 3.93 | 7.4 | 4.75 | 1.33 | 2.00 |
| 700 | Ge–Hg | 3.88 | 3.6 | 5.50 | 1.44 | 2.16 |
| 850 | Ge–Hg | 4.03 | 2.3 | 5.40 | 1.04 | 1.56 |
| 300 | Ge–Pb | 3.83 | 9.2 | 4.60 | 2.70 | 2.03 |
| 575 | Ge–Pb | 3.83 | 6.6 | 5.45 | 4.14 | 3.11 |
| 700 | Ge–Pb | 3.93 | 3.4 | 4.55 | 1.95 | 1.47 |
| 300 | Ru–Ru | 4.83 | 2.5 | 5.25 | 1.33 | 1.33 |
| 450 | Ru–Ru | 4.62 | 2.3 | 5.30 | 1.34 | 1.34 |
| 575 | Ru–Ru | 4.78 | 2.6 | 5.30 | 1.37 | 1.37 |
| 700 | Ru–Ru | 4.93 | 2.1 | 5.75 | 1.62 | 1.62 |
| 300 | Ru–Hg | 4.03 | 12.4 | 5.45 | 2.67 | 4.00 |
| 450 | Ru–Hg | 3.98 | 9.9 | 5.50 | 2.67 | 4.00 |
| 575 | Ru–Hg | 3.98 | 8.4 | 5.85 | 2.67 | 4.00 |
| 700 | Ru–Hg | 3.93 | 7.4 | 5.10 | 2.10 | 3.14 |
| 300 | Ru–Pb | 3.98 | 4.6 | 4.70 | 1.99 | 1.50 |
| 450 | Ru–Pb | 4.03 | 4.6 | 4.75 | 1.98 | 1.48 |
| 575 | Ru–Pb | 4.03 | 3.9 | 4.70 | 1.91 | 1.44 |
| 700 | Ru–Pb | 3.88 | 3.7 | 4.50 | 1.82 | 1.36 |
| 850 | Ru–Pb | 4.08 | 2.7 | 4.80 | 1.68 | 1.26 |
| 850 | Hg–Hg | 3.83 | 2.4 | 5.10 | 0.81 | 0.81 |
| 300 | Hg–Pb | 4.17 | 5.6 | 5.05 | 1.99 | 1.00 |
| 450 | Hg–Pb | 4.17 | 4.4 | 4.95 | 1.98 | 0.99 |
| 575 | Hg–Pb | 4.17 | 3.8 | 5.00 | 1.99 | 1.00 |
| 700 | Hg–Pb | 4.17 | 3.0 | 4.80 | 1.66 | 0.83 |
| 850 | Hg–Pb | 4.03 | 3.4 | 4.85 | 2.09 | 1.05 |
| 300 | Pb–Pb | 4.23 | 5.9 | 5.60 | 3.00 | 3.00 |
| 450 | Pb–Pb | 4.23 | 5.2 | 5.55 | 3.00 | 3.00 |
| 575 | Pb–Pb | 4.33 | 4.1 | 4.75 | 2.01 | 2.01 |
| 700 | Pb–Pb | 4.17 | 2.7 | 4.95 | 1.69 | 1.69 |
| 850 | Pb–Pb | 4.17 | 4.7 | 5.35 | 2.61 | 2.61 |

### Vibrational spectra

Each element's spectrum is the power of the Fourier transform of its velocities, in overlapping windows of 4 ps, with the frequencies corrected for the time step. For comparison the 672 harmonic modes of the same box were found at 0 K by finite displacements, up to 24.4 THz, and none is imaginary beyond 0.3i THz. The difference between the two is from expansion and anharmonic motion.

The spectrum of F in 1/THz, smoothed by a Gaussian of σ = 0.30 THz, up to 27.8 THz and without the empty rows:

| THz | Harmonic | 300 K | 450 K | 575 K | 700 K | 850 K |
| --- | --- | --- | --- | --- | --- | --- |
| 0.25 | 0.003 | 0.002 | 0.005 | 0.005 | 0.021 | 0.066 |
| 0.75 | 0.012 | 0.014 | 0.021 | 0.022 | 0.046 | 0.088 |
| 1.25 | 0.030 | 0.035 | 0.040 | 0.044 | 0.061 | 0.084 |
| 1.75 | 0.046 | 0.051 | 0.052 | 0.058 | 0.068 | 0.073 |
| 2.25 | 0.058 | 0.061 | 0.062 | 0.066 | 0.070 | 0.064 |
| 2.75 | 0.068 | 0.069 | 0.071 | 0.071 | 0.068 | 0.057 |
| 3.25 | 0.073 | 0.071 | 0.074 | 0.073 | 0.067 | 0.051 |
| 3.75 | 0.076 | 0.077 | 0.080 | 0.076 | 0.066 | 0.048 |
| 4.25 | 0.086 | 0.082 | 0.085 | 0.078 | 0.065 | 0.045 |
| 4.75 | 0.087 | 0.080 | 0.075 | 0.072 | 0.064 | 0.047 |
| 5.25 | 0.068 | 0.065 | 0.060 | 0.066 | 0.065 | 0.052 |
| 5.75 | 0.058 | 0.064 | 0.063 | 0.071 | 0.071 | 0.067 |
| 6.25 | 0.076 | 0.080 | 0.083 | 0.083 | 0.082 | 0.081 |
| 6.75 | 0.101 | 0.094 | 0.092 | 0.086 | 0.082 | 0.080 |
| 7.25 | 0.092 | 0.089 | 0.085 | 0.080 | 0.074 | 0.077 |
| 7.75 | 0.081 | 0.086 | 0.081 | 0.080 | 0.075 | 0.085 |
| 8.25 | 0.081 | 0.080 | 0.079 | 0.080 | 0.077 | 0.090 |
| 8.75 | 0.069 | 0.068 | 0.067 | 0.071 | 0.069 | 0.073 |
| 9.25 | 0.051 | 0.057 | 0.055 | 0.058 | 0.058 | 0.048 |
| 9.75 | 0.055 | 0.056 | 0.056 | 0.055 | 0.050 | 0.034 |
| 10.25 | 0.058 | 0.054 | 0.052 | 0.050 | 0.040 | 0.026 |
| 10.75 | 0.037 | 0.042 | 0.041 | 0.039 | 0.030 | 0.021 |
| 11.25 | 0.031 | 0.029 | 0.027 | 0.025 | 0.023 | 0.018 |
| 11.75 | 0.013 | 0.015 | 0.016 | 0.018 | 0.019 | 0.017 |
| 12.25 | 0.002 | 0.012 | 0.014 | 0.017 | 0.018 | 0.017 |
| 12.75 | 0.009 | 0.015 | 0.017 | 0.018 | 0.019 | 0.018 |
| 13.25 | 0.014 | 0.021 | 0.022 | 0.022 | 0.022 | 0.019 |
| 13.75 | 0.027 | 0.025 | 0.026 | 0.025 | 0.024 | 0.020 |
| 14.25 | 0.033 | 0.029 | 0.028 | 0.027 | 0.026 | 0.021 |
| 14.75 | 0.033 | 0.029 | 0.029 | 0.028 | 0.026 | 0.022 |
| 15.25 | 0.031 | 0.026 | 0.027 | 0.028 | 0.026 | 0.023 |
| 15.75 | 0.022 | 0.027 | 0.029 | 0.029 | 0.027 | 0.024 |
| 16.25 | 0.028 | 0.033 | 0.034 | 0.034 | 0.028 | 0.025 |
| 16.75 | 0.041 | 0.036 | 0.035 | 0.035 | 0.029 | 0.026 |
| 17.25 | 0.036 | 0.033 | 0.030 | 0.032 | 0.030 | 0.028 |
| 17.75 | 0.030 | 0.032 | 0.030 | 0.033 | 0.033 | 0.027 |
| 18.25 | 0.040 | 0.035 | 0.034 | 0.033 | 0.030 | 0.026 |
| 18.75 | 0.041 | 0.033 | 0.032 | 0.028 | 0.028 | 0.023 |
| 19.25 | 0.036 | 0.029 | 0.028 | 0.028 | 0.028 | 0.021 |
| 19.75 | 0.032 | 0.029 | 0.025 | 0.028 | 0.024 | 0.022 |
| 20.25 | 0.024 | 0.025 | 0.022 | 0.026 | 0.023 | 0.028 |
| 20.75 | 0.018 | 0.028 | 0.029 | 0.026 | 0.027 | 0.033 |
| 21.25 | 0.035 | 0.033 | 0.028 | 0.024 | 0.028 | 0.030 |
| 21.75 | 0.023 | 0.017 | 0.017 | 0.015 | 0.022 | 0.025 |
| 22.25 | 0.010 | 0.006 | 0.006 | 0.007 | 0.014 | 0.019 |
| 22.75 | 0.002 | 0.004 | 0.005 | 0.005 | 0.010 | 0.017 |
| 23.25 | 0.006 | 0.007 | 0.007 | 0.005 | 0.010 | 0.020 |
| 23.75 | 0.005 | 0.005 | 0.009 | 0.006 | 0.010 | 0.020 |
| 24.25 | 0.007 | 0.005 | 0.007 | 0.005 | 0.008 | 0.013 |
| 24.75 | 0.003 | 0.002 | 0.002 | 0.002 | 0.004 | 0.006 |
| 25.25 | 0.000 | 0.000 | 0.001 | 0.001 | 0.002 | 0.002 |
| 25.75 | 0.000 | 0.000 | 0.000 | 0.001 | 0.001 | 0.001 |
| 26.25 | 0.000 | 0.000 | 0.000 | 0.000 | 0.001 | 0.001 |
| 26.75 | 0.000 | 0.000 | 0.000 | 0.000 | 0.000 | 0.001 |

The spectrum of Ge in 1/THz, smoothed by a Gaussian of σ = 0.30 THz, up to 27.8 THz and without the empty rows:

| THz | Harmonic | 300 K | 450 K | 575 K | 700 K | 850 K |
| --- | --- | --- | --- | --- | --- | --- |
| 0.25 | 0.010 | 0.005 | 0.010 | 0.012 | 0.049 | 0.226 |
| 0.75 | 0.028 | 0.030 | 0.044 | 0.047 | 0.107 | 0.231 |
| 1.25 | 0.065 | 0.067 | 0.078 | 0.084 | 0.138 | 0.157 |
| 1.75 | 0.095 | 0.091 | 0.091 | 0.101 | 0.126 | 0.092 |
| 2.25 | 0.095 | 0.101 | 0.101 | 0.109 | 0.101 | 0.057 |
| 2.75 | 0.092 | 0.104 | 0.109 | 0.103 | 0.080 | 0.039 |
| 3.25 | 0.104 | 0.095 | 0.090 | 0.086 | 0.064 | 0.027 |
| 3.75 | 0.081 | 0.072 | 0.075 | 0.076 | 0.054 | 0.020 |
| 4.25 | 0.068 | 0.067 | 0.067 | 0.069 | 0.052 | 0.017 |
| 4.75 | 0.058 | 0.058 | 0.054 | 0.054 | 0.045 | 0.014 |
| 5.25 | 0.040 | 0.041 | 0.043 | 0.043 | 0.034 | 0.012 |
| 5.75 | 0.036 | 0.039 | 0.042 | 0.044 | 0.027 | 0.012 |
| 6.25 | 0.050 | 0.046 | 0.045 | 0.045 | 0.027 | 0.014 |
| 6.75 | 0.051 | 0.045 | 0.045 | 0.043 | 0.028 | 0.017 |
| 7.25 | 0.047 | 0.042 | 0.047 | 0.041 | 0.032 | 0.031 |
| 7.75 | 0.044 | 0.046 | 0.042 | 0.044 | 0.048 | 0.075 |
| 8.25 | 0.043 | 0.044 | 0.041 | 0.043 | 0.066 | 0.123 |
| 8.75 | 0.040 | 0.039 | 0.039 | 0.042 | 0.059 | 0.091 |
| 9.25 | 0.026 | 0.041 | 0.043 | 0.052 | 0.061 | 0.047 |
| 9.75 | 0.059 | 0.072 | 0.074 | 0.082 | 0.075 | 0.033 |
| 10.25 | 0.100 | 0.113 | 0.107 | 0.113 | 0.078 | 0.025 |
| 10.75 | 0.098 | 0.131 | 0.115 | 0.114 | 0.060 | 0.019 |
| 11.25 | 0.152 | 0.108 | 0.086 | 0.070 | 0.035 | 0.011 |
| 11.75 | 0.057 | 0.042 | 0.037 | 0.032 | 0.019 | 0.006 |
| 12.25 | 0.004 | 0.013 | 0.015 | 0.016 | 0.013 | 0.004 |
| 12.75 | 0.001 | 0.007 | 0.009 | 0.010 | 0.009 | 0.003 |
| 13.25 | 0.001 | 0.006 | 0.007 | 0.008 | 0.007 | 0.002 |
| 13.75 | 0.002 | 0.006 | 0.006 | 0.007 | 0.006 | 0.002 |
| 14.25 | 0.004 | 0.006 | 0.007 | 0.008 | 0.005 | 0.002 |
| 14.75 | 0.006 | 0.007 | 0.008 | 0.010 | 0.006 | 0.002 |
| 15.25 | 0.009 | 0.009 | 0.010 | 0.012 | 0.007 | 0.002 |
| 15.75 | 0.008 | 0.014 | 0.014 | 0.014 | 0.009 | 0.003 |
| 16.25 | 0.018 | 0.020 | 0.017 | 0.017 | 0.012 | 0.004 |
| 16.75 | 0.026 | 0.022 | 0.020 | 0.019 | 0.015 | 0.004 |
| 17.25 | 0.020 | 0.021 | 0.020 | 0.020 | 0.016 | 0.005 |
| 17.75 | 0.022 | 0.024 | 0.023 | 0.027 | 0.017 | 0.006 |
| 18.25 | 0.038 | 0.033 | 0.030 | 0.030 | 0.019 | 0.006 |
| 18.75 | 0.046 | 0.036 | 0.030 | 0.026 | 0.020 | 0.007 |
| 19.25 | 0.039 | 0.026 | 0.023 | 0.021 | 0.019 | 0.008 |
| 19.75 | 0.023 | 0.017 | 0.017 | 0.019 | 0.019 | 0.009 |
| 20.25 | 0.011 | 0.014 | 0.014 | 0.017 | 0.019 | 0.012 |
| 20.75 | 0.011 | 0.018 | 0.019 | 0.017 | 0.019 | 0.015 |
| 21.25 | 0.024 | 0.024 | 0.022 | 0.018 | 0.022 | 0.017 |
| 21.75 | 0.018 | 0.014 | 0.014 | 0.014 | 0.029 | 0.022 |
| 22.25 | 0.004 | 0.006 | 0.009 | 0.012 | 0.030 | 0.035 |
| 22.75 | 0.005 | 0.016 | 0.017 | 0.017 | 0.034 | 0.059 |
| 23.25 | 0.033 | 0.032 | 0.030 | 0.022 | 0.045 | 0.089 |
| 23.75 | 0.025 | 0.024 | 0.041 | 0.025 | 0.048 | 0.093 |
| 24.25 | 0.038 | 0.025 | 0.036 | 0.024 | 0.040 | 0.058 |
| 24.75 | 0.016 | 0.008 | 0.008 | 0.009 | 0.019 | 0.023 |
| 25.25 | 0.000 | 0.001 | 0.002 | 0.003 | 0.006 | 0.007 |
| 25.75 | 0.000 | 0.001 | 0.001 | 0.001 | 0.003 | 0.003 |
| 26.25 | 0.000 | 0.000 | 0.001 | 0.001 | 0.001 | 0.002 |
| 26.75 | 0.000 | 0.000 | 0.001 | 0.001 | 0.001 | 0.001 |
| 27.25 | 0.000 | 0.000 | 0.001 | 0.001 | 0.001 | 0.001 |
| 27.75 | 0.000 | 0.000 | 0.000 | 0.001 | 0.001 | 0.001 |

The spectrum of Ru in 1/THz, smoothed by a Gaussian of σ = 0.30 THz, up to 27.8 THz and without the empty rows:

| THz | Harmonic | 300 K | 450 K | 575 K | 700 K | 850 K |
| --- | --- | --- | --- | --- | --- | --- |
| 0.25 | 0.014 | 0.010 | 0.016 | 0.017 | 0.055 | 0.136 |
| 0.75 | 0.051 | 0.060 | 0.082 | 0.079 | 0.127 | 0.179 |
| 1.25 | 0.123 | 0.139 | 0.150 | 0.156 | 0.149 | 0.158 |
| 1.75 | 0.163 | 0.162 | 0.164 | 0.165 | 0.135 | 0.126 |
| 2.25 | 0.146 | 0.136 | 0.143 | 0.132 | 0.123 | 0.090 |
| 2.75 | 0.109 | 0.107 | 0.111 | 0.104 | 0.099 | 0.068 |
| 3.25 | 0.087 | 0.090 | 0.090 | 0.088 | 0.081 | 0.055 |
| 3.75 | 0.081 | 0.084 | 0.073 | 0.073 | 0.068 | 0.042 |
| 4.25 | 0.071 | 0.064 | 0.056 | 0.053 | 0.055 | 0.030 |
| 4.75 | 0.052 | 0.046 | 0.041 | 0.035 | 0.041 | 0.021 |
| 5.25 | 0.032 | 0.030 | 0.026 | 0.024 | 0.028 | 0.015 |
| 5.75 | 0.017 | 0.020 | 0.019 | 0.019 | 0.019 | 0.014 |
| 6.25 | 0.020 | 0.020 | 0.019 | 0.018 | 0.018 | 0.015 |
| 6.75 | 0.022 | 0.022 | 0.022 | 0.021 | 0.021 | 0.018 |
| 7.25 | 0.024 | 0.028 | 0.028 | 0.029 | 0.027 | 0.027 |
| 7.75 | 0.037 | 0.044 | 0.045 | 0.049 | 0.049 | 0.054 |
| 8.25 | 0.074 | 0.081 | 0.085 | 0.095 | 0.090 | 0.099 |
| 8.75 | 0.103 | 0.113 | 0.110 | 0.125 | 0.106 | 0.113 |
| 9.25 | 0.088 | 0.093 | 0.079 | 0.091 | 0.071 | 0.070 |
| 9.75 | 0.075 | 0.054 | 0.047 | 0.045 | 0.038 | 0.033 |
| 10.25 | 0.025 | 0.022 | 0.020 | 0.022 | 0.021 | 0.017 |
| 10.75 | 0.004 | 0.009 | 0.010 | 0.012 | 0.013 | 0.010 |
| 11.25 | 0.002 | 0.005 | 0.006 | 0.008 | 0.009 | 0.007 |
| 11.75 | 0.000 | 0.004 | 0.004 | 0.006 | 0.007 | 0.006 |
| 12.25 | 0.000 | 0.003 | 0.004 | 0.006 | 0.007 | 0.006 |
| 12.75 | 0.001 | 0.003 | 0.005 | 0.006 | 0.007 | 0.006 |
| 13.25 | 0.002 | 0.005 | 0.006 | 0.007 | 0.008 | 0.007 |
| 13.75 | 0.004 | 0.007 | 0.007 | 0.008 | 0.009 | 0.008 |
| 14.25 | 0.006 | 0.009 | 0.010 | 0.010 | 0.011 | 0.010 |
| 14.75 | 0.008 | 0.011 | 0.013 | 0.013 | 0.013 | 0.011 |
| 15.25 | 0.014 | 0.013 | 0.016 | 0.016 | 0.015 | 0.013 |
| 15.75 | 0.016 | 0.018 | 0.021 | 0.022 | 0.018 | 0.014 |
| 16.25 | 0.023 | 0.030 | 0.030 | 0.029 | 0.021 | 0.016 |
| 16.75 | 0.047 | 0.035 | 0.034 | 0.033 | 0.024 | 0.018 |
| 17.25 | 0.040 | 0.032 | 0.034 | 0.033 | 0.024 | 0.021 |
| 17.75 | 0.023 | 0.034 | 0.033 | 0.029 | 0.027 | 0.021 |
| 18.25 | 0.037 | 0.034 | 0.029 | 0.026 | 0.027 | 0.023 |
| 18.75 | 0.043 | 0.029 | 0.027 | 0.024 | 0.027 | 0.027 |
| 19.25 | 0.044 | 0.028 | 0.026 | 0.025 | 0.029 | 0.036 |
| 19.75 | 0.031 | 0.030 | 0.031 | 0.033 | 0.034 | 0.051 |
| 20.25 | 0.022 | 0.034 | 0.041 | 0.046 | 0.047 | 0.076 |
| 20.75 | 0.038 | 0.065 | 0.068 | 0.060 | 0.065 | 0.083 |
| 21.25 | 0.084 | 0.073 | 0.057 | 0.049 | 0.061 | 0.056 |
| 21.75 | 0.052 | 0.037 | 0.036 | 0.029 | 0.033 | 0.024 |
| 22.25 | 0.030 | 0.013 | 0.013 | 0.010 | 0.012 | 0.009 |
| 22.75 | 0.005 | 0.003 | 0.003 | 0.004 | 0.004 | 0.004 |
| 23.25 | 0.001 | 0.002 | 0.002 | 0.002 | 0.002 | 0.003 |
| 23.75 | 0.000 | 0.001 | 0.001 | 0.001 | 0.002 | 0.002 |
| 24.25 | 0.000 | 0.001 | 0.001 | 0.001 | 0.001 | 0.001 |
| 24.75 | 0.000 | 0.000 | 0.001 | 0.001 | 0.001 | 0.001 |
| 25.25 | 0.000 | 0.000 | 0.000 | 0.000 | 0.001 | 0.001 |
| 25.75 | 0.000 | 0.000 | 0.000 | 0.000 | 0.000 | 0.001 |
| 26.25 | 0.000 | 0.000 | 0.000 | 0.000 | 0.000 | 0.001 |

The spectrum of Hg in 1/THz, smoothed by a Gaussian of σ = 0.30 THz, up to 27.8 THz and without the empty rows:

| THz | Harmonic | 300 K | 450 K | 575 K | 700 K | 850 K |
| --- | --- | --- | --- | --- | --- | --- |
| 0.25 | 0.033 | 0.033 | 0.067 | 0.070 | 0.170 | 0.317 |
| 0.75 | 0.162 | 0.182 | 0.285 | 0.290 | 0.334 | 0.381 |
| 1.25 | 0.352 | 0.338 | 0.382 | 0.402 | 0.349 | 0.314 |
| 1.75 | 0.339 | 0.332 | 0.318 | 0.327 | 0.262 | 0.210 |
| 2.25 | 0.261 | 0.278 | 0.257 | 0.239 | 0.204 | 0.151 |
| 2.75 | 0.227 | 0.236 | 0.191 | 0.177 | 0.157 | 0.115 |
| 3.25 | 0.181 | 0.166 | 0.136 | 0.130 | 0.125 | 0.089 |
| 3.75 | 0.115 | 0.125 | 0.098 | 0.100 | 0.091 | 0.068 |
| 4.25 | 0.093 | 0.094 | 0.076 | 0.075 | 0.062 | 0.050 |
| 4.75 | 0.077 | 0.069 | 0.049 | 0.052 | 0.046 | 0.034 |
| 5.25 | 0.043 | 0.035 | 0.030 | 0.028 | 0.032 | 0.023 |
| 5.75 | 0.018 | 0.019 | 0.020 | 0.017 | 0.021 | 0.018 |
| 6.25 | 0.013 | 0.015 | 0.015 | 0.015 | 0.015 | 0.015 |
| 6.75 | 0.016 | 0.014 | 0.013 | 0.013 | 0.013 | 0.012 |
| 7.25 | 0.010 | 0.010 | 0.010 | 0.009 | 0.012 | 0.010 |
| 7.75 | 0.007 | 0.008 | 0.008 | 0.007 | 0.010 | 0.009 |
| 8.25 | 0.006 | 0.007 | 0.006 | 0.006 | 0.009 | 0.008 |
| 8.75 | 0.007 | 0.007 | 0.006 | 0.006 | 0.008 | 0.007 |
| 9.25 | 0.006 | 0.006 | 0.005 | 0.006 | 0.007 | 0.006 |
| 9.75 | 0.004 | 0.005 | 0.004 | 0.005 | 0.006 | 0.006 |
| 10.25 | 0.003 | 0.004 | 0.004 | 0.004 | 0.005 | 0.005 |
| 10.75 | 0.002 | 0.004 | 0.004 | 0.004 | 0.004 | 0.005 |
| 11.25 | 0.003 | 0.003 | 0.003 | 0.003 | 0.003 | 0.005 |
| 11.75 | 0.000 | 0.001 | 0.001 | 0.002 | 0.003 | 0.004 |
| 12.25 | 0.000 | 0.001 | 0.001 | 0.001 | 0.002 | 0.004 |
| 12.75 | 0.000 | 0.000 | 0.001 | 0.001 | 0.002 | 0.004 |
| 13.25 | 0.000 | 0.000 | 0.001 | 0.001 | 0.002 | 0.004 |
| 13.75 | 0.000 | 0.000 | 0.001 | 0.001 | 0.001 | 0.003 |
| 14.25 | 0.000 | 0.000 | 0.000 | 0.000 | 0.001 | 0.003 |
| 14.75 | 0.000 | 0.000 | 0.000 | 0.000 | 0.001 | 0.003 |
| 15.25 | 0.000 | 0.000 | 0.000 | 0.000 | 0.001 | 0.003 |
| 15.75 | 0.000 | 0.000 | 0.000 | 0.000 | 0.001 | 0.002 |
| 16.25 | 0.000 | 0.000 | 0.000 | 0.000 | 0.001 | 0.002 |
| 16.75 | 0.000 | 0.000 | 0.000 | 0.000 | 0.001 | 0.001 |
| 17.25 | 0.000 | 0.000 | 0.000 | 0.000 | 0.001 | 0.001 |
| 17.75 | 0.000 | 0.000 | 0.000 | 0.000 | 0.001 | 0.001 |
| 18.25 | 0.000 | 0.000 | 0.000 | 0.000 | 0.001 | 0.001 |
| 18.75 | 0.000 | 0.000 | 0.000 | 0.000 | 0.000 | 0.001 |

The spectrum of Pb in 1/THz, smoothed by a Gaussian of σ = 0.30 THz, up to 27.8 THz and without the empty rows:

| THz | Harmonic | 300 K | 450 K | 575 K | 700 K | 850 K |
| --- | --- | --- | --- | --- | --- | --- |
| 0.25 | 0.033 | 0.027 | 0.044 | 0.051 | 0.113 | 0.244 |
| 0.75 | 0.126 | 0.146 | 0.199 | 0.192 | 0.264 | 0.288 |
| 1.25 | 0.267 | 0.298 | 0.326 | 0.331 | 0.307 | 0.242 |
| 1.75 | 0.318 | 0.320 | 0.289 | 0.325 | 0.258 | 0.209 |
| 2.25 | 0.245 | 0.241 | 0.216 | 0.235 | 0.197 | 0.181 |
| 2.75 | 0.192 | 0.181 | 0.176 | 0.162 | 0.151 | 0.148 |
| 3.25 | 0.155 | 0.142 | 0.143 | 0.129 | 0.128 | 0.112 |
| 3.75 | 0.118 | 0.128 | 0.120 | 0.109 | 0.100 | 0.080 |
| 4.25 | 0.094 | 0.096 | 0.090 | 0.087 | 0.080 | 0.060 |
| 4.75 | 0.076 | 0.071 | 0.062 | 0.064 | 0.065 | 0.049 |
| 5.25 | 0.062 | 0.055 | 0.045 | 0.047 | 0.050 | 0.041 |
| 5.75 | 0.048 | 0.047 | 0.040 | 0.035 | 0.035 | 0.034 |
| 6.25 | 0.042 | 0.038 | 0.037 | 0.027 | 0.027 | 0.029 |
| 6.75 | 0.025 | 0.026 | 0.027 | 0.021 | 0.020 | 0.023 |
| 7.25 | 0.017 | 0.018 | 0.018 | 0.016 | 0.014 | 0.016 |
| 7.75 | 0.012 | 0.012 | 0.012 | 0.011 | 0.011 | 0.012 |
| 8.25 | 0.007 | 0.009 | 0.009 | 0.009 | 0.009 | 0.009 |
| 8.75 | 0.006 | 0.007 | 0.008 | 0.008 | 0.008 | 0.008 |
| 9.25 | 0.004 | 0.006 | 0.006 | 0.007 | 0.007 | 0.006 |
| 9.75 | 0.007 | 0.006 | 0.006 | 0.006 | 0.007 | 0.005 |
| 10.25 | 0.006 | 0.006 | 0.006 | 0.006 | 0.006 | 0.005 |
| 10.75 | 0.004 | 0.006 | 0.006 | 0.005 | 0.005 | 0.004 |
| 11.25 | 0.006 | 0.005 | 0.005 | 0.004 | 0.004 | 0.004 |
| 11.75 | 0.002 | 0.003 | 0.003 | 0.003 | 0.004 | 0.004 |
| 12.25 | 0.001 | 0.003 | 0.003 | 0.003 | 0.003 | 0.004 |
| 12.75 | 0.003 | 0.003 | 0.003 | 0.003 | 0.004 | 0.005 |
| 13.25 | 0.003 | 0.004 | 0.004 | 0.004 | 0.005 | 0.005 |
| 13.75 | 0.004 | 0.004 | 0.004 | 0.004 | 0.005 | 0.006 |
| 14.25 | 0.005 | 0.005 | 0.005 | 0.005 | 0.006 | 0.006 |
| 14.75 | 0.006 | 0.005 | 0.005 | 0.005 | 0.006 | 0.006 |
| 15.25 | 0.006 | 0.005 | 0.004 | 0.005 | 0.006 | 0.006 |
| 15.75 | 0.004 | 0.004 | 0.004 | 0.004 | 0.005 | 0.006 |
| 16.25 | 0.003 | 0.004 | 0.006 | 0.006 | 0.005 | 0.007 |
| 16.75 | 0.006 | 0.007 | 0.008 | 0.007 | 0.005 | 0.007 |
| 17.25 | 0.008 | 0.008 | 0.007 | 0.007 | 0.006 | 0.008 |
| 17.75 | 0.006 | 0.007 | 0.007 | 0.008 | 0.008 | 0.010 |
| 18.25 | 0.012 | 0.010 | 0.010 | 0.009 | 0.008 | 0.011 |
| 18.75 | 0.011 | 0.009 | 0.009 | 0.007 | 0.010 | 0.009 |
| 19.25 | 0.006 | 0.010 | 0.010 | 0.009 | 0.012 | 0.005 |
| 19.75 | 0.014 | 0.012 | 0.007 | 0.008 | 0.007 | 0.002 |
| 20.25 | 0.007 | 0.004 | 0.002 | 0.003 | 0.003 | 0.001 |
| 20.75 | 0.001 | 0.001 | 0.001 | 0.001 | 0.001 | 0.001 |
| 21.25 | 0.001 | 0.001 | 0.001 | 0.001 | 0.001 | 0.001 |
| 21.75 | 0.000 | 0.000 | 0.000 | 0.000 | 0.001 | 0.000 |

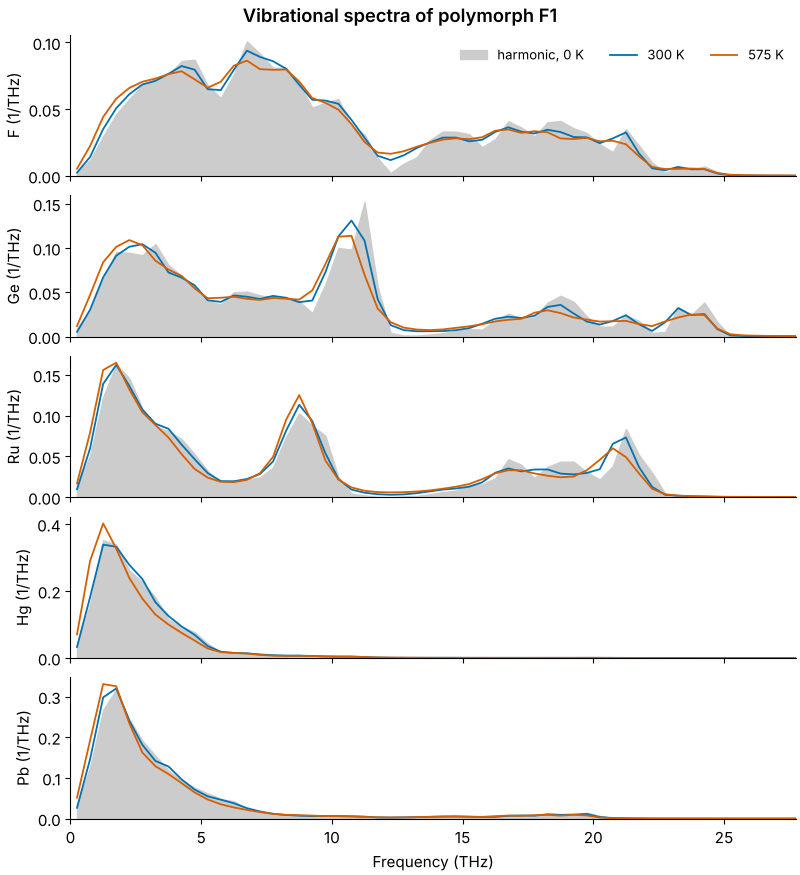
Each element's vibrational spectrum in polymorph F1, from its velocities at 300 and 575 K, over the harmonic spectrum of the same box at 0 K (grey). Each curve has an area of 1.

Each element's mean frequency is the first moment of its spectrum before smoothing, from 0.2 THz to a quarter above the highest harmonic mode. Broad tails count in it, so it can rise while the peaks fall. The table has it in THz, with the error from the scatter between parts of the run, and its change from the harmonic one.

| Element | Harmonic | 300 K | 450 K | 575 K | 700 K | 850 K |
| --- | --- | --- | --- | --- | --- | --- |
| F | 9.57 | 9.44 ± 0.13 (−1.4%) | 9.35 ± 0.17 (−2.3%) | 9.26 ± 0.04 (−3.2%) | 9.24 ± 0.10 (−3.4%) | 9.17 ± 0.17 (−4.2%) |
| Ge | 9.34 | 9.26 ± 0.32 (−0.9%) | 9.24 ± 0.05 (−1.1%) | 8.92 ± 0.20 (−4.6%) | 9.15 ± 0.28 (−2.1%) | 9.03 ± 0.39 (−3.4%) |
| Ru | 8.76 | 8.62 ± 0.25 (−1.7%) | 8.44 ± 0.33 (−3.7%) | 8.36 ± 0.20 (−4.6%) | 8.29 ± 0.16 (−5.5%) | 8.37 ± 0.36 (−4.5%) |
| Hg | 2.57 | 2.62 ± 0.06 (+1.6%) | 2.37 ± 0.04 (−7.8%) | 2.36 ± 0.04 (−8.2%) | 2.35 ± 0.05 (−8.7%) | 2.24 ± 0.03 (−12.8%) |
| Pb | 3.66 | 3.63 ± 0.06 (−0.6%) | 3.49 ± 0.10 (−4.4%) | 3.40 ± 0.07 (−7.0%) | 3.35 ± 0.08 (−8.3%) | 3.20 ± 0.08 (−12.4%) |

## Field gradients and hyperfine fields at the nuclei of Hg2Ge3Ru3Pb4F44, polymorph F1

A nucleus with a spin above 1/2 isn't spherical, so its energy depends on its direction in the gradient of the electric field at its site. That gradient is a traceless tensor, zero at a cubic site, and comes mostly from the atom's own p and d electrons close to the nucleus. It is therefore a sensitive mark of how a site is bonded. Its principal values are ordered so that |Vxx| ≤ |Vyy| ≤ |Vzz|, and it is described by Vzz and the asymmetry η = |Vxx − Vyy|/|Vzz|. The sign of Vzz means little where η is near 1.

VASP finds the tensor from the all-electron density that the PAW method rebuilds inside each atom. The structures are held as they were relaxed in r²SCAN+rVV10, and the dispersion term, which hardly touches the density, is left out here. Each run is made in r²SCAN+U and again in LAK, a meta-GGA of another design, and the difference is the error bar. Each functional has its own zero of total energy, so the two energies can't be compared. The bar shows how far a value hangs on the functional, and leaves out the error of the structure, vibrations and spin–orbit coupling. Like atoms' values are averaged. A gradient under 0.005×10²¹ V/m² is within the numerical noise, and gets no η or coupling. 

The coupling C_Q = eQVzz/h sets the levels of H = h C_Q [3Iz² − I(I + 1) + η(Ix² − Iy²)]/(4I(2I − 1)), whose transitions in no magnetic field are the lines of quadrupole resonance. Nuclear constants, which are inputs: ⁷³Ge, spin 9/2, Q = -196 mb; ¹⁰¹Ru, spin 5/2, Q = 460 mb; ²⁰¹Hg, spin 3/2, Q = 387 mb. The usual NMR nuclei of F, Pb have no quadrupole moment, so their gradients split no NMR line.

In a magnet, the spin density at and around a nucleus gives it a field. The contact part has a share from the valence electrons and one from the core, which their exchange polarises. VASP estimates the core's share afterwards, and in PBE whatever the valence's functional. The field at an ion with a large moment also hangs strongly on how exchange is treated, so it is far less sure than the change between two meta-GGAs says. The core here is only what the PAW file freezes, so a semicore s shell that the file treats as valence counts in the valence share. The two shares have opposite signs at an ion with a large moment. The dipolar part, from the spin density round the nucleus, is a traceless tensor, of which the principal value of largest size is given. The orbital part is left out.

Ordering of polymorph F1: F2-1, P1, 56 atoms, standing for orderings with 100% of the polymorph's weight at 300 K.

U − J is 2.1 eV on Ru (set by HSE06's moment), in r²SCAN and LAK alike. The orbitals' filling isn't controlled, so a shell that can be filled in several ways need not be in the lowest, or in the same one in every run.

They made up the lowest mixture of competing phases at 0 K in the learned potential of the structure search. DFT may favour another mixture, so a sample that split could hold other phases, with other spectra.

### Hg2Ge3Ru3Pb4F44, polymorph F1, ordering F2-1

Within 0.02 Å its space group is P1, and its cell of 56 atoms has these vectors in Å, which fix x, y and z: a₁ = (7.8254, 0.0211, -0.0014); a₂ = (1.3333, 7.6907, -0.0202); a₃ = (2.6085, 2.2280, 12.8109). Each atom's number in VASP's tables for this cell (a supercell has its own), its site and its fractional coordinates are:

```
  1 F1    0.05718 0.14677 0.83071
  2 F2    0.50496 0.23253 0.67969
  3 F3    0.34419 0.56258 0.68046
  4 F4    0.94774 0.65262 0.56031
  5 F5    0.99680 0.83766 0.93576
  6 F6    0.46501 0.71004 0.92217
  7 F7    0.77872 0.53925 0.90744
  8 F8    0.77082 0.96091 0.60428
  9 F9    0.75600 0.14162 0.00322
 10 F10   0.50755 0.38378 0.02732
 11 F11   0.25159 0.86301 0.78462
 12 F12   0.04917 0.05009 0.66107
 13 F13   0.67103 0.79838 0.47142
 14 F14   0.68733 0.80105 0.02654
 15 F15   0.78992 0.01157 0.81067
 16 F16   0.80641 0.34480 0.69335
 17 F17   0.64305 0.66330 0.69522
 18 F18   0.43955 0.05913 0.88673
 19 F19   0.98316 0.74979 0.75545
 20 F20   0.19410 0.34127 0.61171
 21 F21   0.41768 0.98979 0.59291
 22 F22   0.14541 0.44757 0.88056
 23 F23   0.31538 0.64778 0.47209
 24 F24   0.95802 0.70335 0.16309
 25 F25   0.64077 0.91281 0.23010
 26 F26   0.50050 0.23875 0.23128
 27 F27   0.59900 0.55143 0.30672
 28 F28   0.04237 0.29605 0.44659
 29 F29   0.41896 0.01323 0.39392
 30 F30   0.13588 0.37520 0.10673
 31 F31   0.63160 0.48056 0.54251
 32 F32   0.09985 0.93854 0.48742
 33 F33   0.34640 0.80786 0.28612
 34 F34   0.19360 0.12296 0.28053
 35 F35   0.51909 0.40207 0.83068
 36 F36   0.40882 0.34050 0.42688
 37 F37   0.22403 0.52269 0.29624
 38 F38   0.12976 0.02471 0.03595
 39 F39   0.89354 0.11029 0.19547
 40 F40   0.98310 0.78796 0.36001
 41 F41   0.42628 0.64411 0.12668
 42 F42   0.40881 0.04065 0.11992
 43 F43   0.75354 0.46623 0.11213
 44 F44   0.80945 0.09286 0.40660
 45 Ge1   0.02215 0.94266 0.79974
 46 Ge2   0.42210 0.03730 0.25334
 47 Ge3   0.37857 0.57105 0.35728
 48 Ru1   0.57008 0.44820 0.68499
 49 Ru2   0.87509 0.86909 0.48093
 50 Ru3   0.60365 0.58994 0.02028
 51 Hg1   0.02324 0.45899 0.74445
 52 Hg2   0.54798 0.92370 0.75584
 53 Pb1   0.29086 0.24584 0.98146
 54 Pb2   0.23251 0.14605 0.51928
 55 Pb3   0.93907 0.35384 0.25866
 56 Pb4   0.87807 0.94392 0.09123
```

| Site | Atoms in the cell | Neighbours (within 1.2 times either atom's nearest, as they are or scaled by covalent radii, with no atom but hydrogen between; a cation among anions lists only those) |
| --- | --- | --- |
| F1 | 1 | 1 Ge at 1.80 Å; 1 Hg at 2.47 Å |
| F2 | 1 | 1 Ru at 1.86 Å; 1 Hg at 2.42 Å |
| F3 | 1 | 1 Ru at 1.84 Å |
| F4 | 1 | 1 Ru at 1.87 Å |
| F5 | 1 | 1 Ge at 1.82 Å; 1 Pb at 2.34 Å |
| F6 | 1 | 1 Ru at 1.86 Å; 1 Hg at 2.54 Å |
| F7 | 1 | 1 Ru at 1.87 Å |
| F8 | 1 | 1 Ru at 1.89 Å; 1 Hg at 2.39 Å |
| F9 | 1 | 1 Pb at 1.97 Å |
| F10 | 1 | 1 Ru at 1.87 Å; 1 Pb at 2.39 Å |
| F11 | 1 | 1 Ge at 1.78 Å; 1 Hg at 2.39 Å |
| F12 | 1 | 1 Ge at 1.85 Å; 1 Pb at 2.22 Å |
| F13 | 1 | 1 Ru at 1.81 Å |
| F14 | 1 | 1 Ru at 1.90 Å |
| F15 | 1 | 1 Ge at 1.79 Å; 1 Hg at 2.40 Å |
| F16 | 1 | 1 Ru at 1.90 Å; 1 Hg at 2.31 Å |
| F17 | 1 | 1 Ru at 1.90 Å; 1 Hg at 2.28 Å |
| F18 | 1 | 1 Pb at 2.15 Å; 1 Hg at 2.16 Å |
| F19 | 1 | 1 Ge at 1.81 Å; 1 Hg at 2.27 Å |
| F20 | 1 | 1 Pb at 2.08 Å; 1 Hg at 2.24 Å |
| F21 | 1 | 1 Pb at 2.00 Å; 1 Hg at 2.49 Å |
| F22 | 1 | 1 Pb at 2.17 Å; 1 Hg at 2.18 Å |
| F23 | 1 | 1 Ge at 1.70 Å |
| F24 | 1 | 1 Pb at 1.99 Å |
| F25 | 1 | 1 Ge at 1.82 Å; 1 Pb at 2.35 Å |
| F26 | 1 | 1 Ge at 1.74 Å |
| F27 | 1 | 1 Ge at 1.72 Å |
| F28 | 1 | 1 Pb at 2.01 Å; 1 Pb at 2.70 Å |
| F29 | 1 | 1 Ge at 1.83 Å; 1 Pb at 2.27 Å |
| F30 | 1 | 2 Pb at 2.17–2.28 Å |
| F31 | 1 | 1 Ru at 1.83 Å |
| F32 | 1 | 1 Ru at 1.95 Å; 1 Pb at 2.21 Å |
| F33 | 1 | 2 Ge at 1.90–1.93 Å |
| F34 | 1 | 1 Ge at 1.79 Å; 1 Pb at 2.46 Å |
| F35 | 1 | 1 Ru at 1.87 Å |
| F36 | 1 | 1 Ge at 1.85 Å; 1 Pb at 2.24 Å |
| F37 | 1 | 1 Ge at 1.71 Å |
| F38 | 1 | 2 Pb at 2.12–2.24 Å |
| F39 | 1 | 2 Pb at 2.11–2.33 Å |
| F40 | 1 | 1 Ru at 1.83 Å |
| F41 | 1 | 1 Ru at 1.83 Å |
| F42 | 1 | 1 Ge at 1.79 Å; 1 Pb at 2.41 Å |
| F43 | 1 | 1 Ru at 1.87 Å; 1 Pb at 2.58 Å |
| F44 | 1 | 1 Ru at 1.87 Å; 1 Pb at 2.72 Å |
| Ge1 | 1 | 6 F at 1.78–1.85 Å |
| Ge2 | 1 | 6 F at 1.74–1.93 Å |
| Ge3 | 1 | 5 F at 1.70–1.90 Å |
| Ru1 | 1 | 6 F at 1.83–1.90 Å |
| Ru2 | 1 | 6 F at 1.81–1.95 Å |
| Ru3 | 1 | 6 F at 1.83–1.90 Å |
| Hg1 | 1 | 5 F at 2.18–2.47 Å |
| Hg2 | 1 | 8 F at 2.16–2.54 Å |
| Pb1 | 1 | 6 F at 2.15–2.41 Å |
| Pb2 | 1 | 7 F at 2.00–2.27 Å |
| Pb3 | 1 | 6 F at 2.28–2.72 Å |
| Pb4 | 1 | 6 F at 1.97–2.35 Å |

The main run is in r²SCAN+U, on a 3×3×2 mesh of k-points. Its settings, its last cycles and its gradients are:

```
ENCUT = 600
LASPH = True
EDIFF = 1.12e-05
ISMEAR = 0
SIGMA = 0.03
ISPIN = 2
LDAU = True
LDAUL = -1 -1 2 -1 -1
LDAUU = 0.0 0.0 2.1 0.0 0.0
METAGGA = R2SCAN
LEFG = True
LHYPERFINE = True
NGYROMAG = 1 1 1 1 1

       N       E                     dE             d eps       ncg     rms          rms(c)
DAV:  18    -0.691165673196E+03   -0.52147E-05   -0.13585E-04 18080   0.154E-01    0.971E-02
DAV:  19    -0.691165691800E+03   -0.18603E-04   -0.23896E-04 22176   0.868E-02    0.380E-02
DAV:  20    -0.691165688034E+03    0.37660E-05   -0.68162E-05 15144   0.498E-02
   1 F= -.69116569E+03 E0= -.69116569E+03  d E =-.134670E-19  mag=     7.9996

Electric field gradients (V/A^2)
---------------------------------------------------------------------
 ion       V_xx      V_yy      V_zz      V_xy      V_xz      V_yz
---------------------------------------------------------------------
   1     -60.228   126.797   -66.570    69.483    22.151    18.160
   2     -38.383   128.501   -90.119    82.046     7.878   -10.491
   3     114.185   -22.763   -91.423   -86.743    -2.884    -9.150
   4     -63.886    59.928     3.957   -47.425    41.053  -103.616
   5    -108.010   -50.568   158.579   -12.848   -10.063   -14.237
   6       6.723   -47.222    40.499   -35.479    86.395   -76.634
   7     -18.931   -39.612    58.544   -34.934   -94.676    62.963
   8     -54.488   -32.910    87.398   -15.164   -64.840    87.668
   9     -44.455    41.883     2.572  -105.586    90.357  -144.686
  10      20.792    71.544   -92.335   125.830    16.365    -8.828
  11     155.260   -58.926   -96.334   -61.843   -33.534     4.995
  12     -57.443   -83.449   140.892     5.241   -51.058   -66.866
  13     144.613   -62.619   -81.995    77.626    17.493     5.672
  14      -6.168    84.786   -78.618   115.249    37.956    21.092
  15     157.427   -66.298   -91.130   -37.019     3.382    12.339
  16     135.493   -36.334   -99.160   -39.044    31.425    11.188
  17     -40.789   127.425   -86.635    71.532     5.815    41.341
  18     -88.582    55.014    33.568   -59.513   -38.188   145.054
  19     -64.348   139.698   -75.350    72.187    27.893    62.770
  20     -81.133    60.946    20.187   -11.819   -22.835   135.556
  21      50.693   -31.223   -19.471  -112.799   128.247   -80.259
  22     -12.854   -25.413    38.268   -45.291   116.555   -48.140
  23     -76.078   -38.903   114.982    -1.724   -11.469   128.467
  24     -94.682   138.364   -43.682   -65.388    35.723  -141.197
  25      66.393   -44.037   -22.357   -99.968   -79.499    21.221
  26     -24.448   105.187   -80.739   100.632   -18.715   -33.532
  27     146.407   -89.825   -56.582   -41.702   -87.562    25.129
  28      65.290   -34.393   -30.897  -120.271   107.902   -69.935
  29     -75.605   -59.924   135.529   -39.230   -11.178    72.899
  30     -43.230   -21.701    64.931   -36.931   -78.752    86.799
  31     -73.900   -71.568   145.468     1.348   -17.641    13.509
  32     114.195   -18.334   -95.861    99.390    20.324    17.633
  33     -72.516   140.220   -67.704    49.185    -3.679  -101.321
  34     102.238   -24.578   -77.660   -99.759   -36.210    16.934
  35     -62.941   -74.864   137.805    12.303   -22.616   -10.129
  36     -43.517    73.618   -30.101    30.653   -31.847  -119.844
  37     116.319   -75.028   -41.290    78.901   103.034    49.138
  38      81.795   -12.575   -69.220    86.135   -74.038   -52.341
  39     -66.260    76.837   -10.577    61.113    47.779   105.047
  40     -64.231   -21.898    86.129   -26.325   -44.148    93.777
  41      -2.392   -52.043    54.435   -49.866   -90.246    57.430
  42     -78.029   -63.324   141.354   -10.998    65.738    -2.991
  43      27.322   -42.668    15.346   -59.139   103.989   -57.198
  44     -60.431    80.149   -19.718   -34.799    17.897  -104.282
  45     -33.989    -1.648    35.636     6.694     2.332   -12.440
  46      -5.883     2.451     3.432    -3.420     7.574   -10.897
  47     -41.435    55.055   -13.620   -11.267    -0.810   -64.566
  48      14.185    47.006   -61.191    13.509     3.853    -9.673
  49      36.119   -15.437   -20.682    21.025     1.697    -3.537
  50      -1.627    36.591   -34.964    38.893    20.266   -14.747
  51      83.024   -34.442   -48.581   -32.063  -114.764   -98.936
  52      38.279    -5.835   -32.444   -26.695    60.554  -132.475
  53     139.046   -84.027   -55.020   125.203    53.559   -82.485
  54     -47.149   -22.870    70.019   214.483  -240.286    63.153
  55      90.186    -3.699   -86.486    21.542    84.922  -115.006
  56     140.845  -201.523    60.678   142.423  -165.498   249.240
```

For an error bar it is repeated in LAK+U, on a 3×3×2 mesh of k-points. Its settings, its last cycles and its gradients are:

```
ENCUT = 600
LASPH = True
EDIFF = 1.12e-05
ISMEAR = 0
SIGMA = 0.03
ISPIN = 2
LDAU = True
LDAUL = -1 -1 2 -1 -1
LDAUU = 0.0 0.0 2.1 0.0 0.0
METAGGA = LAK
LEFG = True
LHYPERFINE = True
NGYROMAG = 1 1 1 1 1

       N       E                     dE             d eps       ncg     rms          rms(c)
DAV:  20     0.248967447590E+03    0.20810E-04   -0.26604E-05 10816   0.428E-02    0.696E-02
DAV:  21     0.248967485564E+03    0.37974E-04   -0.48863E-05 12616   0.602E-02    0.165E-02
DAV:  22     0.248967495736E+03    0.10173E-04   -0.38021E-05 10328   0.399E-02
   1 F= 0.24896750E+03 E0= 0.24896750E+03  d E =-.794966E-32  mag=     7.9993

Electric field gradients (V/A^2)
---------------------------------------------------------------------
 ion       V_xx      V_yy      V_zz      V_xy      V_xz      V_yz
---------------------------------------------------------------------
   1     -55.824   119.357   -63.533    65.758    20.354    18.605
   2     -35.833   122.833   -87.000    79.846     7.072    -8.395
   3     110.909   -22.048   -88.862   -85.071    -2.427    -9.004
   4     -61.771    58.549     3.222   -45.640    39.862   -99.918
   5    -102.609   -47.978   150.588   -12.019    -9.094   -14.521
   6       7.426   -45.882    38.456   -34.693    84.374   -73.034
   7     -18.904   -37.346    56.250   -33.376   -90.916    60.743
   8     -52.856   -30.162    83.017   -15.029   -60.757    84.616
   9     -42.095    39.322     2.773   -99.893    86.022  -138.404
  10      18.546    70.145   -88.691   120.354    14.321    -9.115
  11     145.233   -54.561   -90.672   -59.778   -31.335     4.881
  12     -54.741   -78.703   133.445     4.129   -47.156   -63.458
  13     142.348   -61.756   -80.592    76.635    17.256     5.688
  14      -7.029    81.597   -74.568   109.561    36.214    20.333
  15     148.527   -62.271   -86.256   -35.944     2.436    10.556
  16     129.117   -35.221   -93.897   -39.326    29.181    10.459
  17     -37.784   119.945   -82.161    69.545     6.288    38.560
  18     -80.682    49.627    31.055   -55.264   -33.974   132.844
  19     -59.679   129.699   -70.020    68.956    26.078    60.141
  20     -75.599    57.470    18.128   -11.710   -20.237   125.867
  21      48.275   -28.189   -20.086  -106.417   120.799   -76.749
  22     -12.259   -22.521    34.780   -41.200   106.287   -44.508
  23     -70.688   -37.821   108.509    -1.068   -10.842   122.300
  24     -90.198   131.657   -41.459   -61.694    33.958  -134.180
  25      62.456   -41.317   -21.139   -95.516   -74.916    20.480
  26     -22.611    99.480   -76.869    94.912   -17.521   -31.546
  27     138.936   -85.708   -53.228   -39.016   -82.563    24.541
  28      62.647   -32.184   -30.463  -114.870   101.388   -66.916
  29     -71.793   -57.003   128.796   -36.947   -10.350    68.742
  30     -39.500   -19.362    58.861   -33.343   -71.125    80.195
  31     -72.160   -70.230   142.390     1.245   -17.164    13.290
  32     109.226   -18.855   -90.371    93.449    19.529    16.030
  33     -68.612   133.008   -64.397    46.706    -3.246   -96.439
  34      97.187   -23.785   -73.402   -93.061   -34.952    16.461
  35     -61.015   -71.899   132.914    10.974   -20.771    -9.134
  36     -41.375    69.939   -28.564    28.429   -29.238  -113.795
  37     110.631   -71.747   -38.884    74.617    97.864    47.579
  38      74.990   -10.604   -64.386    78.968   -68.473   -49.994
  39     -61.795    71.849   -10.054    55.648    44.758    96.988
  40     -62.997   -21.251    84.248   -25.775   -43.012    91.601
  41      -2.047   -50.952    52.999   -49.022   -88.449    56.182
  42     -73.800   -60.163   133.963    -9.511    61.381    -1.283
  43      26.039   -40.421    14.382   -57.170    99.106   -55.135
  44     -57.905    77.645   -19.740   -34.496    18.181  -100.271
  45     -33.753    -1.799    35.551     6.802     2.246   -12.516
  46      -5.893     2.919     2.974    -2.903     7.242   -10.819
  47     -41.739    55.630   -13.891   -11.168    -0.674   -64.889
  48      13.604    44.428   -58.032    13.023     3.572    -9.205
  49      35.657   -15.311   -20.345    20.696     1.533    -3.612
  50      -1.870    35.143   -33.273    37.333    18.971   -14.121
  51      84.347   -34.898   -49.449   -31.858  -115.799   -99.006
  52      38.458    -5.077   -33.381   -28.349    62.467  -136.549
  53     129.148   -79.131   -50.017   120.366    53.282   -81.183
  54     -47.358   -21.675    69.033   208.603  -234.685    62.089
  55      88.483    -3.659   -84.823    21.856    85.364  -115.326
  56     137.310  -196.098    58.788   141.217  -161.661   243.792
```

In r²SCAN, every nucleus was given a gyromagnetic ratio of 1 MHz/T, so a coupling in MHz, times half of the cell's moment of 8.000 μB, is a field in tesla.

```
Fermi contact (isotropic) hyperfine coupling parameter (MHz)
 -------------------------------------------------------------
  ion      A_pw      A_1PS     A_1AE     A_1c      A_tot
 -------------------------------------------------------------
   1      -0.005    -0.005    -0.084     0.000    -0.084
   2       0.511     0.510     0.891    -0.444     0.892
   3       0.720     0.719     1.245    -0.628     1.246
   4       0.623     0.622     1.100    -0.542     1.101
   5      -0.005    -0.005    -0.051     0.002    -0.051
   6       0.548     0.547     0.905    -0.480     0.906
   7       0.652     0.651     1.118    -0.569     1.119
   8       0.478     0.478     0.903    -0.412     0.904
   9      -0.023    -0.023    -0.041     0.020    -0.041
  10       0.315     0.314    -0.271    -0.321    -0.270
  11      -0.016    -0.016    -0.116     0.009    -0.116
  12       0.004     0.004     0.016    -0.003     0.016
  13       0.817     0.816     1.390    -0.714     1.390
  14       0.371     0.371     0.661    -0.322     0.662
  15      -0.027    -0.027    -0.131     0.018    -0.131
  16       0.396     0.396     0.733    -0.342     0.733
  17       0.350     0.349     0.715    -0.298     0.716
  18      -0.628    -0.628    -2.333     0.476    -2.332
  19      -0.022    -0.022    -0.090     0.016    -0.090
  20       0.009     0.009     0.026    -0.007     0.026
  21       0.002     0.002     0.026    -0.000     0.026
  22      -0.550    -0.550    -1.713     0.436    -1.713
  23       0.007     0.007     0.040    -0.004     0.040
  24      -0.022    -0.022    -0.045     0.019    -0.045
  25      -0.008    -0.008    -0.019     0.007    -0.019
  26       0.003     0.003     0.012    -0.002     0.012
  27       0.001     0.001    -0.011    -0.001    -0.011
  28       0.002     0.002    -0.016    -0.003    -0.016
  29       0.004     0.004     0.024    -0.002     0.024
  30      -0.655    -0.655    -1.813     0.532    -1.813
  31       0.870     0.869     1.466    -0.761     1.467
  32       0.255     0.254     0.509    -0.217     0.510
  33      -0.000    -0.000    -0.009    -0.000    -0.009
  34      -0.002    -0.002     0.008     0.002     0.008
  35       0.524     0.523     0.668    -0.470     0.669
  36       0.001     0.001     0.003    -0.001     0.003
  37       0.004     0.004     0.012    -0.003     0.012
  38      -0.210    -0.210    -1.008     0.146    -1.008
  39      -0.018    -0.018     0.003     0.018     0.003
  40       0.743     0.742     1.265    -0.649     1.266
  41       0.772     0.772     1.301    -0.675     1.302
  42      -0.185    -0.185    -0.915     0.127    -0.915
  43       0.576     0.575     1.027    -0.500     1.028
  44       0.579     0.578     1.002    -0.504     1.002
  45       0.000     0.000    -0.390    -0.002    -0.390
  46       0.000     0.000    -0.203    -0.001    -0.203
  47       0.000     0.000    -0.013    -0.000    -0.013
  48       2.750     2.750   -10.035    -3.776   -10.034
  49       2.765     2.764   -10.035    -3.796   -10.034
  50       2.743     2.742   -10.165    -3.767   -10.164
  51      -0.003    -0.003    -7.463    -0.031    -7.463
  52      -0.010    -0.010   -19.606    -0.083   -19.606
  53       0.046     0.052  -573.424    -2.154  -573.430
  54       0.000     0.000    -1.531    -0.006    -1.531
  55       0.004     0.004   -12.940    -0.049   -12.940
  56      -0.001    -0.001    -4.892    -0.020    -4.892

Dipolar hyperfine coupling parameters (MHz)
 ---------------------------------------------------------------------
  ion      A_xx      A_yy      A_zz      A_xy      A_xz      A_yz
 ---------------------------------------------------------------------
   1       0.003    -0.001    -0.002    -0.017    -0.001    -0.001
   2       0.357    -0.638     0.281    -0.529     0.032     0.063
   3      -0.557     0.084     0.473     0.820     0.071     0.010
   4       0.367    -0.263    -0.104     0.394    -0.321     0.605
   5       0.029    -0.034     0.005    -0.004    -0.017    -0.011
   6      -0.033     0.442    -0.409     0.359    -0.474     0.384
   7       0.110     0.433    -0.542     0.378     0.516    -0.319
   8       0.433    -0.005    -0.428     0.077     0.134    -0.476
   9      -0.030     0.003     0.027     0.024    -0.008     0.026
  10      -0.146    -0.270     0.416    -0.610     0.006     0.102
  11      -0.009    -0.003     0.012    -0.044    -0.016     0.000
  12       0.002     0.005    -0.008     0.001     0.015     0.018
  13      -1.121     0.517     0.605    -0.577    -0.109    -0.126
  14       0.110    -0.439     0.329    -0.399    -0.104    -0.150
  15      -0.061     0.029     0.032    -0.030    -0.011    -0.026
  16      -0.591     0.348     0.243     0.264    -0.127    -0.021
  17      -0.010    -0.349     0.359    -0.364    -0.062    -0.158
  18       0.499    -0.724     0.225     0.536     0.295    -0.903
  19       0.026    -0.056     0.030     0.021    -0.009     0.018
  20       0.035    -0.009    -0.026     0.009     0.023     0.012
  21       0.018     0.013    -0.031    -0.011    -0.006    -0.014
  22       0.171    -0.356     0.185     0.697    -0.521     0.667
  23       0.034    -0.020    -0.014    -0.025     0.020    -0.009
  24       0.056    -0.064     0.008     0.001     0.030     0.053
  25      -0.025     0.005     0.020     0.016    -0.002     0.014
  26      -0.015    -0.001     0.016    -0.000    -0.007    -0.024
  27      -0.020    -0.021     0.041     0.013     0.018     0.013
  28      -0.019     0.050    -0.031     0.005    -0.017    -0.002
  29       0.027    -0.010    -0.017    -0.007     0.015    -0.007
  30       0.523    -0.064    -0.458     0.476     0.571    -1.005
  31       0.521     0.729    -1.250     0.098     0.258    -0.245
  32      -0.348     0.112     0.236    -0.163    -0.016    -0.016
  33       0.008    -0.015     0.007    -0.011    -0.013     0.023
  34       0.001    -0.003     0.002     0.013    -0.006    -0.017
  35       0.374     0.526    -0.900    -0.022     0.061     0.198
  36       0.003    -0.000    -0.003    -0.002     0.013     0.006
  37      -0.001    -0.011     0.012    -0.010    -0.022     0.013
  38       0.068    -0.221     0.153    -0.284     0.111     0.191
  39       0.011    -0.027     0.016    -0.004     0.012    -0.078
  40       0.431     0.238    -0.669     0.228     0.409    -0.673
  41      -0.052     0.328    -0.276     0.365     0.776    -0.480
  42       0.112    -0.046    -0.066     0.141    -0.147     0.270
  43      -0.276     0.253     0.023     0.438    -0.510     0.271
  44       0.473    -0.648     0.175     0.165    -0.010     0.528
  45      -0.002     0.002    -0.001    -0.000    -0.001    -0.003
  46       0.011     0.002    -0.013    -0.001    -0.008    -0.019
  47       0.001    -0.013     0.011    -0.007     0.000     0.007
  48      -0.024     0.124    -0.101    -0.036     0.040    -0.123
  49      -0.036     0.008     0.028     0.020     0.005     0.001
  50       0.003    -0.037     0.034    -0.055    -0.053     0.016
  51       0.161     0.011    -0.172    -0.032    -0.125    -0.075
  52       0.177     0.118    -0.296     0.066     0.065    -0.402
  53      -0.651     0.260     0.391    -0.374     0.023     0.194
  54       0.021     0.009    -0.030     0.018     0.004     0.003
  55       0.082     0.215    -0.297     0.107     0.297    -0.198
  56      -0.110     0.073     0.037     0.038     0.106    -0.012
```

In LAK, every nucleus was given a gyromagnetic ratio of 1 MHz/T, so a coupling in MHz, times half of the cell's moment of 7.999 μB, is a field in tesla.

```
Fermi contact (isotropic) hyperfine coupling parameter (MHz)
 -------------------------------------------------------------
  ion      A_pw      A_1PS     A_1AE     A_1c      A_tot
 -------------------------------------------------------------
   1      -0.005    -0.005    -0.078     0.001    -0.078
   2       0.515     0.514     1.082    -0.437     1.083
   3       0.729     0.728     1.478    -0.623     1.480
   4       0.628     0.626     1.312    -0.534     1.313
   5      -0.005    -0.005    -0.043     0.002    -0.043
   6       0.556     0.554     1.108    -0.476     1.109
   7       0.659     0.658     1.337    -0.563     1.339
   8       0.489     0.488     1.095    -0.411     1.095
   9      -0.021    -0.021    -0.037     0.018    -0.037
  10       0.307     0.306    -0.208    -0.310    -0.206
  11      -0.016    -0.016    -0.112     0.009    -0.112
  12       0.004     0.004     0.019    -0.002     0.019
  13       0.818     0.816     1.621    -0.701     1.622
  14       0.376     0.375     0.824    -0.317     0.825
  15      -0.026    -0.026    -0.132     0.017    -0.132
  16       0.402     0.401     0.896    -0.338     0.897
  17       0.355     0.354     0.870    -0.294     0.870
  18      -0.648    -0.649    -2.537     0.484    -2.536
  19      -0.022    -0.022    -0.090     0.016    -0.090
  20       0.009     0.009     0.032    -0.006     0.032
  21       0.001     0.001     0.029     0.000     0.029
  22      -0.572    -0.572    -1.900     0.446    -1.900
  23       0.007     0.007     0.043    -0.004     0.043
  24      -0.020    -0.020    -0.038     0.017    -0.038
  25      -0.008    -0.008    -0.021     0.007    -0.021
  26       0.003     0.003     0.014    -0.002     0.014
  27       0.000     0.000    -0.018    -0.001    -0.018
  28       0.002     0.002    -0.018    -0.003    -0.018
  29       0.004     0.004     0.026    -0.003     0.025
  30      -0.667    -0.667    -2.010     0.533    -2.010
  31       0.879     0.877     1.722    -0.755     1.723
  32       0.261     0.261     0.642    -0.217     0.643
  33      -0.000    -0.000    -0.011    -0.000    -0.011
  34      -0.001    -0.001     0.012     0.002     0.012
  35       0.522     0.520     0.802    -0.460     0.803
  36       0.001     0.001     0.006    -0.001     0.006
  37       0.004     0.004     0.015    -0.003     0.015
  38      -0.220    -0.220    -1.063     0.152    -1.063
  39      -0.015    -0.015     0.008     0.015     0.008
  40       0.744     0.743     1.489    -0.637     1.490
  41       0.773     0.771     1.527    -0.663     1.529
  42      -0.196    -0.196    -1.021     0.131    -1.021
  43       0.583     0.582     1.245    -0.494     1.246
  44       0.585     0.583     1.200    -0.499     1.201
  45       0.000     0.000    -0.326    -0.001    -0.326
  46       0.000     0.000    -0.192    -0.001    -0.192
  47      -0.000    -0.000    -0.013    -0.000    -0.013
  48       2.851     2.847    -6.602    -3.843    -6.599
  49       2.864     2.860    -6.635    -3.861    -6.632
  50       2.843     2.840    -6.751    -3.834    -6.748
  51      -0.002    -0.002    -6.955    -0.029    -6.955
  52      -0.007    -0.007   -18.591    -0.078   -18.590
  53       0.073     0.087  -635.023     7.404  -635.037
  54       0.000     0.000    -1.271    -0.005    -1.271
  55       0.006     0.005    -9.767    -0.035    -9.767
  56      -0.001    -0.001    -3.663    -0.015    -3.663

Dipolar hyperfine coupling parameters (MHz)
 ---------------------------------------------------------------------
  ion      A_xx      A_yy      A_zz      A_xy      A_xz      A_yz
 ---------------------------------------------------------------------
   1       0.003    -0.001    -0.002    -0.017    -0.002    -0.002
   2       0.345    -0.613     0.268    -0.505     0.035     0.061
   3      -0.529     0.076     0.453     0.786     0.071     0.007
   4       0.346    -0.241    -0.105     0.378    -0.310     0.575
   5       0.029    -0.031     0.002    -0.003    -0.016    -0.011
   6      -0.028     0.428    -0.400     0.347    -0.454     0.366
   7       0.103     0.416    -0.519     0.363     0.486    -0.298
   8       0.421    -0.011    -0.411     0.075     0.119    -0.454
   9      -0.030     0.004     0.025     0.019    -0.006     0.023
  10      -0.148    -0.256     0.404    -0.590     0.003     0.099
  11      -0.010    -0.001     0.010    -0.040    -0.015     0.001
  12       0.004     0.005    -0.009     0.001     0.015     0.017
  13      -1.077     0.496     0.581    -0.559    -0.104    -0.122
  14       0.105    -0.416     0.311    -0.377    -0.097    -0.145
  15      -0.058     0.029     0.030    -0.027    -0.009    -0.024
  16      -0.568     0.342     0.226     0.251    -0.123    -0.020
  17      -0.012    -0.332     0.344    -0.348    -0.061    -0.151
  18       0.483    -0.695     0.212     0.516     0.280    -0.877
  19       0.025    -0.053     0.028     0.020    -0.008     0.017
  20       0.035    -0.008    -0.027     0.009     0.023     0.010
  21       0.018     0.015    -0.033    -0.012    -0.008    -0.013
  22       0.164    -0.338     0.174     0.674    -0.515     0.648
  23       0.033    -0.019    -0.014    -0.025     0.020    -0.009
  24       0.052    -0.059     0.008     0.001     0.029     0.048
  25      -0.024     0.004     0.020     0.015    -0.001     0.014
  26      -0.014    -0.001     0.016    -0.000    -0.007    -0.024
  27      -0.020    -0.021     0.041     0.013     0.018     0.014
  28      -0.017     0.047    -0.030     0.006    -0.016    -0.001
  29       0.028    -0.011    -0.017    -0.007     0.014    -0.007
  30       0.505    -0.057    -0.448     0.454     0.550    -0.965
  31       0.496     0.696    -1.192     0.097     0.250    -0.237
  32      -0.324     0.106     0.218    -0.151    -0.015    -0.014
  33       0.009    -0.015     0.007    -0.012    -0.014     0.023
  34       0.001    -0.002     0.002     0.012    -0.006    -0.017
  35       0.354     0.505    -0.859    -0.022     0.060     0.197
  36       0.003    -0.001    -0.003    -0.002     0.013     0.005
  37      -0.000    -0.012     0.012    -0.010    -0.022     0.014
  38       0.065    -0.216     0.151    -0.282     0.110     0.189
  39       0.006    -0.023     0.017    -0.003     0.012    -0.072
  40       0.406     0.233    -0.639     0.221     0.399    -0.639
  41      -0.051     0.310    -0.259     0.349     0.742    -0.459
  42       0.114    -0.043    -0.070     0.137    -0.144     0.269
  43      -0.270     0.240     0.029     0.420    -0.485     0.256
  44       0.460    -0.628     0.168     0.153    -0.005     0.502
  45      -0.001     0.002    -0.001    -0.000    -0.001    -0.003
  46       0.011     0.002    -0.013    -0.001    -0.009    -0.020
  47       0.001    -0.012     0.011    -0.007     0.001     0.007
  48      -0.018     0.124    -0.106    -0.026     0.042    -0.107
  49      -0.027     0.006     0.021     0.022     0.005    -0.000
  50       0.001    -0.022     0.020    -0.037    -0.041     0.008
  51       0.159     0.021    -0.180    -0.041    -0.125    -0.086
  52       0.199     0.114    -0.313     0.074     0.068    -0.415
  53      -0.697     0.290     0.408    -0.406     0.054     0.205
  54       0.020     0.008    -0.028     0.016     0.003     0.003
  55       0.077     0.232    -0.309     0.103     0.311    -0.188
  56      -0.112     0.073     0.039     0.030     0.103    -0.010
```

At Hg1, atom 51 of the table, the tensor's principal values are 31.86, 152.73 and -184.59 V/Å². As 1 V/Å² is 10²⁰ V/m², Vzz = -18.459×10²¹ V/m², and η = |3.186 − (15.273)|/18.459 = 0.65. Its coupling is C_Q = eQVzz/h = 0.02418 × (387) × (-18.459) = -172.731 MHz.

| Site | Atoms | Vzz (10²¹ V/m²) | η |
| --- | --- | --- | --- |
| F1 | 1 | +15.247 ± 0.837 | 0.22 ± 0.02 |
| F2 | 1 | +16.226 ± 0.610 | 0.18 ± 0.01 |
| F3 | 1 | +15.623 ± 0.382 | 0.21 ± <0.01 |
| F4 | 1 | +15.702 ± 0.533 | 0.06 ± <0.01 |
| F5 | 1 | +15.986 ± 0.795 | 0.39 ± <0.01 |
| F6 | 1 | +14.650 ± 0.473 | 0.29 ± 0.01 |
| F7 | 1 | +14.936 ± 0.592 | 0.13 ± 0.01 |
| F8 | 1 | +15.363 ± 0.687 | 0.21 ± 0.01 |
| F9 | 1 | +23.688 ± 1.131 | 0.05 ± 0.01 |
| F10 | 1 | +17.458 ± 0.713 | 0.22 ± 0.01 |
| F11 | 1 | +17.600 ± 1.038 | 0.15 ± <0.01 |
| F12 | 1 | +17.056 ± 0.953 | 0.22 ± <0.01 |
| F13 | 1 | +17.180 ± 0.256 | 0.03 ± <0.01 |
| F14 | 1 | +16.931 ± 0.797 | 0.23 ± <0.01 |
| F15 | 1 | +16.340 ± 0.891 | 0.19 ± 0.01 |
| F16 | 1 | +14.723 ± 0.626 | 0.46 ± 0.02 |
| F17 | 1 | +16.048 ± 0.799 | 0.20 ± 0.01 |
| F18 | 1 | +20.620 ± 1.764 | 0.12 ± 0.01 |
| F19 | 1 | +18.086 ± 1.095 | 0.09 ± 0.01 |
| F20 | 1 | +17.983 ± 1.263 | 0.13 ± 0.01 |
| F21 | 1 | +22.369 ± 1.224 | 0.06 ± <0.01 |
| F22 | 1 | +15.598 ± 1.365 | 0.37 ± <0.01 |
| F23 | 1 | +18.823 ± 0.997 | 0.19 ± 0.02 |
| F24 | 1 | +23.231 ± 1.159 | 0.04 ± <0.01 |
| F25 | 1 | +16.015 ± 0.819 | 0.39 ± <0.01 |
| F26 | 1 | +16.604 ± 0.919 | 0.04 ± 0.01 |
| F27 | 1 | +18.723 ± 0.994 | 0.11 ± 0.01 |
| F28 | 1 | +21.333 ± 1.055 | 0.08 ± <0.01 |
| F29 | 1 | +16.199 ± 0.845 | 0.42 ± <0.01 |
| F30 | 1 | +15.615 ± 1.367 | 0.12 ± <0.01 |
| F31 | 1 | +14.769 ± 0.313 | 0.04 ± <0.01 |
| F32 | 1 | +16.998 ± 0.907 | 0.17 ± 0.01 |
| F33 | 1 | +18.985 ± 0.958 | 0.22 ± <0.01 |
| F34 | 1 | +16.363 ± 0.940 | 0.04 ± <0.01 |
| F35 | 1 | +14.093 ± 0.531 | 0.17 ± 0.01 |
| F36 | 1 | +16.142 ± 0.857 | 0.37 ± <0.01 |
| F37 | 1 | +19.854 ± 0.977 | 0.11 ± 0.01 |
| F38 | 1 | +16.738 ± 1.278 | 0.25 ± 0.02 |
| F39 | 1 | +17.203 ± 1.294 | 0.09 ± 0.01 |
| F40 | 1 | +15.252 ± 0.347 | 0.01 ± <0.01 |
| F41 | 1 | +14.921 ± 0.306 | 0.11 ± <0.01 |
| F42 | 1 | +15.970 ± 0.889 | 0.24 ± 0.01 |
| F43 | 1 | +15.905 ± 0.682 | 0.04 ± <0.01 |
| F44 | 1 | +15.296 ± 0.518 | 0.12 ± <0.01 |
| Ge1 | 1 | +3.941 ± 0.005 | 0.81 ± 0.01 |
| Ge2 | 1 | +1.662 ± 0.047 | 0.32 ± 0.04 |
| Ge3 | 1 | +9.448 ± 0.063 | 0.18 ± <0.01 |
| Ru1 | 1 | -6.239 ± 0.322 | 0.68 ± <0.01 |
| Ru2 | 1 | +4.361 ± 0.061 | 0.19 ± <0.01 |
| Ru3 | 1 | +6.085 ± 0.250 | 0.84 ± 0.02 |
| Hg1 | 1 | -18.459 ± 0.097 | 0.65 ± 0.01 |
| Hg2 | 1 | -15.631 ± 0.427 | 0.89 ± 0.01 |
| Pb1 | 1 | -20.386 ± 0.681 | 0.92 ± 0.05 |
| Pb2 | 1 | -36.582 ± 0.865 | 0.58 ± <0.01 |
| Pb3 | 1 | -19.143 ± 0.038 | 0.37 ± <0.01 |
| Pb4 | 1 | -42.860 ± 0.883 | 0.30 ± 0.01 |

| Site | Nucleus | C_Q (MHz) | Lines with no applied or hyperfine field (MHz) |
| --- | --- | --- | --- |
| Ge1 | ⁷³Ge | -18.68 ± 0.02 | 2.45, 1.69, 2.04, 2.94 |
| Ge2 | ⁷³Ge | -7.88 ± 0.22 | 0.54, 0.61, 0.97, 1.30 |
| Ge3 | ⁷³Ge | -44.8 ± 0.3 | 2.3, 3.6, 5.6, 7.4 |
| Ru1 | ¹⁰¹Ru | -69.4 ± 3.6 | 14.7, 19.4 |
| Ru2 | ¹⁰¹Ru | +48.5 ± 0.7 | 7.5, 14.5 |
| Ru3 | ¹⁰¹Ru | +67.7 ± 2.8 | 16.0, 18.4 |
| Hg1 | ²⁰¹Hg | -172.7 ± 0.9 | 92.3 |
| Hg2 | ²⁰¹Hg | -146.3 ± 4.0 | 82.3 |

A contact field is the valence coupling A_tot and the core's A_1c together. The table's values are r²SCAN's, but for its last column. At Ru2 the field is (-10.034 + (-3.796)) × 4.000 = -55.32 T. A negative field opposes the cell's net magnetic moment. Moments are those inside a sphere round each atom.

| Site | Moment (μB) | Valence part (T) | Core part (T) | Contact field (T) | Largest dipolar part (T) | Contact field in LAK (T) |
| --- | --- | --- | --- | --- | --- | --- |
| F1 | -0.001 | -0.34 | +0.00 | -0.34 ± 0.03 | +0.07 | -0.31 |
| F2 | +0.092 | +3.57 | -1.78 | +1.79 ± 0.79 | -3.48 | +2.58 |
| F3 | +0.131 | +4.98 | -2.51 | +2.47 ± 0.96 | -4.47 | +3.43 |
| F4 | +0.114 | +4.40 | -2.17 | +2.24 ± 0.88 | -3.94 | +3.12 |
| F5 | -0.001 | -0.20 | +0.01 | -0.20 ± 0.03 | -0.15 | -0.16 |
| F6 | +0.100 | +3.62 | -1.92 | +1.70 ± 0.83 | -3.71 | +2.53 |
| F7 | +0.119 | +4.48 | -2.28 | +2.20 ± 0.90 | -3.92 | +3.10 |
| F8 | +0.087 | +3.62 | -1.65 | +1.97 ± 0.77 | -3.03 | +2.74 |
| F9 | -0.004 | -0.16 | +0.08 | -0.08 ± 0.01 | -0.19 | -0.08 |
| F10 | +0.060 | -1.08 | -1.28 | -2.36 ± 0.30 | -3.30 | -2.06 |
| F11 | -0.003 | -0.46 | +0.04 | -0.43 ± 0.02 | -0.21 | -0.41 |
| F12 | +0.001 | +0.06 | -0.01 | +0.05 ± 0.02 | -0.10 | +0.07 |
| F13 | +0.149 | +5.56 | -2.86 | +2.70 ± 0.98 | -5.26 | +3.68 |
| F14 | +0.067 | +2.65 | -1.29 | +1.36 ± 0.67 | -2.73 | +2.03 |
| F15 | -0.005 | -0.52 | +0.07 | -0.45 ± 0.01 | -0.29 | -0.46 |
| F16 | +0.072 | +2.93 | -1.37 | +1.56 ± 0.67 | -2.70 | +2.24 |
| F17 | +0.063 | +2.86 | -1.19 | +1.67 ± 0.63 | -2.44 | +2.30 |
| F18 | -0.113 | -9.33 | +1.90 | -7.42 ± 0.78 | -5.84 | -8.21 |
| F19 | -0.004 | -0.36 | +0.06 | -0.30 ± <0.01 | -0.26 | -0.30 |
| F20 | +0.002 | +0.10 | -0.03 | +0.08 ± 0.03 | +0.18 | +0.10 |
| F21 | +0.000 | +0.10 | +0.00 | +0.10 ± 0.01 | -0.15 | +0.12 |
| F22 | -0.100 | -6.85 | +1.74 | -5.11 ± 0.71 | -5.26 | -5.82 |
| F23 | +0.001 | +0.16 | -0.02 | +0.14 ± 0.01 | +0.20 | +0.16 |
| F24 | -0.004 | -0.18 | +0.08 | -0.10 ± 0.02 | -0.37 | -0.08 |
| F25 | -0.002 | -0.08 | +0.03 | -0.05 ± 0.01 | -0.13 | -0.06 |
| F26 | +0.000 | +0.05 | -0.01 | +0.04 ± 0.01 | +0.13 | +0.05 |
| F27 | +0.000 | -0.04 | +0.00 | -0.05 ± 0.03 | +0.20 | -0.08 |
| F28 | +0.001 | -0.06 | -0.01 | -0.08 ± 0.01 | +0.20 | -0.08 |
| F29 | +0.001 | +0.10 | -0.01 | +0.09 ± <0.01 | +0.13 | +0.09 |
| F30 | -0.121 | -7.25 | +2.13 | -5.12 ± 0.78 | -6.21 | -5.91 |
| F31 | +0.159 | +5.87 | -3.04 | +2.82 ± 1.05 | -5.28 | +3.87 |
| F32 | +0.046 | +2.04 | -0.87 | +1.17 ± 0.53 | -1.60 | +1.70 |
| F33 | +0.000 | -0.04 | +0.00 | -0.04 ± 0.01 | +0.13 | -0.04 |
| F34 | +0.000 | +0.03 | +0.01 | +0.04 ± 0.02 | +0.10 | +0.06 |
| F35 | +0.096 | +2.68 | -1.88 | +0.80 ± 0.58 | -3.72 | +1.37 |
| F36 | +0.000 | +0.01 | +0.00 | +0.01 ± 0.01 | -0.06 | +0.02 |
| F37 | +0.001 | +0.05 | -0.01 | +0.04 ± 0.01 | +0.14 | +0.05 |
| F38 | -0.037 | -4.03 | +0.58 | -3.45 ± 0.20 | -1.89 | -3.64 |
| F39 | -0.004 | +0.01 | +0.07 | +0.08 ± 0.01 | -0.35 | +0.09 |
| F40 | +0.136 | +5.06 | -2.60 | +2.47 ± 0.94 | -4.66 | +3.41 |
| F41 | +0.141 | +5.21 | -2.70 | +2.51 ± 0.96 | -4.75 | +3.46 |
| F42 | -0.032 | -3.66 | +0.51 | -3.15 ± 0.41 | -1.62 | -3.56 |
| F43 | +0.105 | +4.11 | -2.00 | +2.11 ± 0.90 | -3.56 | +3.01 |
| F44 | +0.105 | +4.01 | -2.02 | +1.99 ± 0.82 | -3.69 | +2.81 |
| Ge1 | +0.000 | -1.56 | -0.01 | -1.57 ± 0.26 | +0.02 | -1.31 |
| Ge2 | -0.001 | -0.81 | +0.00 | -0.82 ± 0.04 | -0.11 | -0.77 |
| Ge3 | +0.000 | -0.05 | +0.00 | -0.05 ± <0.01 | -0.07 | -0.05 |
| Ru1 | +1.598 | -40.13 | -15.10 | -55.24 ± 13.47 | +0.76 | -41.76 |
| Ru2 | +1.606 | -40.13 | -15.18 | -55.32 ± 13.35 | -0.18 | -41.97 |
| Ru3 | +1.594 | -40.65 | -15.07 | -55.72 ± 13.40 | +0.37 | -42.32 |
| Hg1 | -0.003 | -29.85 | -0.12 | -29.97 ± 2.04 | -0.96 | -27.93 |
| Hg2 | -0.010 | -78.42 | -0.33 | -78.75 ± 4.09 | -2.21 | -74.67 |
| Pb1 | -0.101 | -2293.62 | -8.62 | -2302.23 ± 208.09 | -3.17 | -2510.32 |
| Pb2 | +0.000 | -6.12 | -0.02 | -6.15 ± 1.04 | +0.14 | -5.10 |
| Pb3 | -0.003 | -51.76 | -0.20 | -51.95 ± 12.75 | -2.11 | -39.20 |
| Pb4 | -0.002 | -19.57 | -0.08 | -19.65 ± 4.94 | -0.69 | -14.71 |

### PbF4, a competing phase

Within 0.02 Å its space group is I4/mmm, and its cell of 5 atoms has these vectors in Å, which fix x, y and z: a₁ = (-4.2824, 0.0000, 0.0000); a₂ = (0.0000, 4.2824, 0.0000); a₃ = (2.1412, -2.1412, -3.8630). Each atom's number in VASP's tables for this cell (a supercell has its own), its site and its fractional coordinates are:

```
  1 F1    0.25542 0.25542 0.51083
  2 F2    0.50000 0.00000 0.00000
  3 F2    0.00000 0.50000 0.00000
  4 F1    0.74458 0.74458 0.48917
  5 Pb1   0.00000 0.00000 0.00000
```

| Site | Atoms in the cell | Neighbours (within 1.2 times either atom's nearest, as they are or scaled by covalent radii, with no atom but hydrogen between; a cation among anions lists only those) |
| --- | --- | --- |
| F1 | 2 | 1 Pb at 1.97 Å |
| F2 | 2 | 2 Pb at 2.14 Å |
| Pb1 | 1 | 6 F at 1.97–2.14 Å |

The main run is in r²SCAN, on a 6×6×6 mesh of k-points. Its settings, its last cycles and its gradients are:

```
ENCUT = 600
LASPH = True
EDIFF = 1e-06
ISMEAR = 0
SIGMA = 0.03
METAGGA = R2SCAN
LEFG = True

       N       E                     dE             d eps       ncg     rms          rms(c)
DAV:   5    -0.785810237988E+02   -0.49137E-04   -0.17024E-04  2832   0.177E-01    0.133E-02
DAV:   6    -0.785810242454E+02   -0.44654E-06   -0.22790E-05  2912   0.106E-01    0.558E-03
DAV:   7    -0.785810243887E+02   -0.14329E-06   -0.14712E-06  2024   0.296E-02
   1 F= -.78581024E+02 E0= -.78581024E+02  d E =-.379748E-99

Electric field gradients (V/A^2)
---------------------------------------------------------------------
 ion       V_xx      V_yy      V_zz      V_xy      V_xz      V_yz
---------------------------------------------------------------------
   1    -115.791  -115.791   231.582    -0.000     0.002    -0.002
   2     191.281   -91.432   -99.849     0.000    -0.004     0.005
   3     -91.432   191.281   -99.849     0.000    -0.005     0.004
   4    -115.791  -115.791   231.582    -0.000     0.002    -0.002
   5     229.363   229.363  -458.726    -0.000    -0.001     0.001
```

For an error bar it is repeated in LAK, on a 6×6×6 mesh of k-points. Its settings, its last cycles and its gradients are:

```
ENCUT = 600
LASPH = True
EDIFF = 1e-06
ISMEAR = 0
SIGMA = 0.03
METAGGA = LAK
LEFG = True

       N       E                     dE             d eps       ncg     rms          rms(c)
DAV:   7     0.383889292392E+02   -0.10790E-04   -0.32478E-06  2368   0.257E-02    0.132E-03
DAV:   8     0.383889267953E+02   -0.24439E-05   -0.25616E-07  1608   0.116E-02    0.504E-04
DAV:   9     0.383889267102E+02   -0.85181E-07   -0.11460E-07  1368   0.675E-03
   1 F= 0.38388927E+02 E0= 0.38388927E+02  d E =-.192779E-40

Electric field gradients (V/A^2)
---------------------------------------------------------------------
 ion       V_xx      V_yy      V_zz      V_xy      V_xz      V_yz
---------------------------------------------------------------------
   1    -109.423  -109.423   218.846     0.000     0.002    -0.002
   2     178.562   -84.911   -93.652     0.001    -0.002     0.003
   3     -84.911   178.562   -93.652     0.001    -0.003     0.002
   4    -109.423  -109.423   218.846     0.000     0.002    -0.002
   5     223.893   223.893  -447.785    -0.000    -0.000     0.000
```

At Pb1, atom 5 of the table, the tensor's principal values are 229.36, 229.36 and -458.73 V/Å². As 1 V/Å² is 10²⁰ V/m², Vzz = -45.873×10²¹ V/m², and η = |22.936 − (22.936)|/45.873 = 0.00.

| Site | Atoms | Vzz (10²¹ V/m²) | η |
| --- | --- | --- | --- |
| F1 | 2 | +23.158 ± 1.274 | 0.00 ± <0.01 |
| F2 | 2 | +19.128 ± 1.272 | 0.04 ± <0.01 |
| Pb1 | 1 | -45.873 ± 1.094 | 0.00 ± <0.01 |

### GePbF6, a competing phase

Within 0.02 Å its space group is R-3, and its cell of 8 atoms has these vectors in Å, which fix x, y and z: a₁ = (3.5315, 2.0389, 2.2778); a₂ = (-3.5315, 2.0389, 2.2778); a₃ = (0.0000, -4.0778, 2.2778). Each atom's number in VASP's tables for this cell (a supercell has its own), its site and its fractional coordinates are:

```
  1 F1    0.26855 0.18327 0.57145
  2 F1    0.57145 0.26855 0.18327
  3 F1    0.81673 0.42855 0.73145
  4 F1    0.42855 0.73144 0.81673
  5 F1    0.73144 0.81673 0.42855
  6 F1    0.18327 0.57145 0.26856
  7 Ge1   0.50000 0.50000 0.50000
  8 Pb1   0.00000 0.00000 0.00000
```

| Site | Atoms in the cell | Neighbours (within 1.2 times either atom's nearest, as they are or scaled by covalent radii, with no atom but hydrogen between; a cation among anions lists only those) |
| --- | --- | --- |
| F1 | 6 | 1 Ge at 1.80 Å; 2 Pb at 2.69–2.74 Å |
| Ge1 | 1 | 6 F at 1.80 Å |
| Pb1 | 1 | 12 F at 2.69–2.74 Å |

The main run is in r²SCAN, on a 5×5×5 mesh of k-points. Its settings, its last cycles and its gradients are:

```
ENCUT = 600
LASPH = True
EDIFF = 1.6e-06
ISMEAR = 0
SIGMA = 0.03
METAGGA = R2SCAN
LEFG = True

       N       E                     dE             d eps       ncg     rms          rms(c)
DAV:   7    -0.109985675293E+03   -0.11908E-04   -0.29356E-05  3292   0.607E-02    0.400E-02
DAV:   8    -0.109985678459E+03   -0.31656E-05   -0.19365E-06  1632   0.255E-02    0.114E-02
DAV:   9    -0.109985679958E+03   -0.14993E-05   -0.50007E-07  1280   0.182E-02
   1 F= -.10998568E+03 E0= -.10998568E+03  d E =-.136518-120

Electric field gradients (V/A^2)
---------------------------------------------------------------------
 ion       V_xx      V_yy      V_zz      V_xy      V_xz      V_yz
---------------------------------------------------------------------
   1     -90.401    68.510    21.891   -23.764   -19.645    82.768
   2       8.202   -30.093    21.891    80.692   -61.857   -58.397
   3      49.362   -71.253    21.891   -56.928    81.502   -24.371
   4       8.202   -30.093    21.891    80.692   -61.857   -58.397
   5     -90.401    68.510    21.891   -23.764   -19.645    82.768
   6      49.362   -71.253    21.891   -56.928    81.502   -24.371
   7       6.756     6.756   -13.512    -0.000    -0.000    -0.000
   8       9.179     9.179   -18.358     0.000     0.000    -0.000
```

For an error bar it is repeated in LAK, on a 5×5×5 mesh of k-points. Its settings, its last cycles and its gradients are:

```
ENCUT = 600
LASPH = True
EDIFF = 1.6e-06
ISMEAR = 0
SIGMA = 0.03
METAGGA = LAK
LEFG = True

       N       E                     dE             d eps       ncg     rms          rms(c)
DAV:   8     0.360580132130E+02   -0.53632E-05   -0.57730E-05  3672   0.113E-01    0.142E-02
DAV:   9     0.360580082832E+02   -0.49299E-05   -0.21146E-06  1700   0.296E-02    0.579E-03
DAV:  10     0.360580073751E+02   -0.90807E-06   -0.54385E-07  1288   0.231E-02
   1 F= 0.36058007E+02 E0= 0.36058007E+02  d E =-.139324E-16

Electric field gradients (V/A^2)
---------------------------------------------------------------------
 ion       V_xx      V_yy      V_zz      V_xy      V_xz      V_yz
---------------------------------------------------------------------
   1     -85.054    64.055    21.000   -22.728   -19.077    79.717
   2       7.095   -28.094    21.000    75.930   -59.498   -56.380
   3      46.460   -67.460    21.000   -53.202    78.575   -23.337
   4       7.095   -28.094    21.000    75.930   -59.498   -56.380
   5     -85.054    64.055    21.000   -22.728   -19.077    79.717
   6      46.460   -67.460    21.000   -53.202    78.575   -23.337
   7       6.523     6.523   -13.047    -0.000    -0.000    -0.000
   8       7.903     7.903   -15.807     0.000     0.000    -0.000
```

At Ge1, atom 7 of the table, the tensor's principal values are 6.76, 6.76 and -13.51 V/Å². As 1 V/Å² is 10²⁰ V/m², Vzz = -1.351×10²¹ V/m², and η = |0.676 − (0.676)|/1.351 = 0.00. Its coupling is C_Q = eQVzz/h = 0.02418 × (-196) × (-1.351) = 6.404 MHz.

| Site | Atoms | Vzz (10²¹ V/m²) | η |
| --- | --- | --- | --- |
| F1 | 6 | +13.539 ± 0.619 | 0.40 ± 0.02 |
| Ge1 | 1 | -1.351 ± 0.046 | 0.00 ± <0.01 |
| Pb1 | 1 | -1.836 ± 0.255 | 0.00 ± <0.01 |

| Site | Nucleus | C_Q (MHz) | Lines with no applied or hyperfine field (MHz) |
| --- | --- | --- | --- |
| Ge1 | ⁷³Ge | +6.40 ± 0.22 | 0.27, 0.53, 0.80, 1.07 |

### HgGeF6, a competing phase

Within 0.02 Å its space group is R-3, and its cell of 8 atoms has these vectors in Å, which fix x, y and z: a₁ = (-2.5126, 4.3519, 0.0000); a₂ = (2.5126, 4.3519, 0.0000); a₃ = (2.5126, -1.4506, -4.7144). Each atom's number in VASP's tables for this cell (a supercell has its own), its site and its fractional coordinates are:

```
  1 F1    0.84035 0.20328 0.22107
  2 F1    0.42435 0.95636 0.22107
  3 F1    0.17743 0.61928 0.22107
  4 F1    0.82257 0.38072 0.77893
  5 F1    0.57565 0.04364 0.77893
  6 F1    0.15965 0.79672 0.77893
  7 Ge1   0.00000 0.00000 0.00000
  8 Hg1   0.00000 0.50000 0.50000
```

| Site | Atoms in the cell | Neighbours (within 1.2 times either atom's nearest, as they are or scaled by covalent radii, with no atom but hydrogen between; a cation among anions lists only those) |
| --- | --- | --- |
| F1 | 6 | 1 Ge at 1.80 Å; 1 Hg at 2.31 Å |
| Ge1 | 1 | 6 F at 1.80 Å |
| Hg1 | 1 | 6 F at 2.31 Å |

The main run is in r²SCAN, on a 6×6×5 mesh of k-points. Its settings, its last cycles and its gradients are:

```
ENCUT = 600
LASPH = True
EDIFF = 1.6e-06
ISMEAR = 0
SIGMA = 0.03
METAGGA = R2SCAN
LEFG = True

       N       E                     dE             d eps       ncg     rms          rms(c)
DAV:   6    -0.999182133003E+02    0.48615E-05   -0.11766E-04 11992   0.185E-01    0.447E-02
DAV:   7    -0.999182182975E+02   -0.49972E-05   -0.16702E-05 11436   0.409E-02    0.250E-02
DAV:   8    -0.999182192596E+02   -0.96212E-06   -0.53231E-07  5056   0.193E-02
   1 F= -.99918219E+02 E0= -.99918219E+02  d E =-.143965E-38

Electric field gradients (V/A^2)
---------------------------------------------------------------------
 ion       V_xx      V_yy      V_zz      V_xy      V_xz      V_yz
---------------------------------------------------------------------
   1      51.484   -47.731    -3.753    14.424  -119.358   -24.555
   2     -10.457    14.215    -3.758   -50.219    80.953   -91.076
   3     -35.467    39.221    -3.754    35.765    38.423   115.635
   4     -35.467    39.221    -3.754    35.765    38.423   115.635
   5     -10.457    14.215    -3.758   -50.219    80.953   -91.076
   6      51.484   -47.731    -3.753    14.424  -119.358   -24.555
   7       1.573     1.569    -3.141    -0.000    -0.006     0.002
   8       1.831     1.838    -3.669    -0.000    -0.008     0.002
```

For an error bar it is repeated in LAK, on a 6×6×5 mesh of k-points. Its settings, its last cycles and its gradients are:

```
ENCUT = 600
LASPH = True
EDIFF = 1.6e-06
ISMEAR = 0
SIGMA = 0.03
METAGGA = LAK
LEFG = True

       N       E                     dE             d eps       ncg     rms          rms(c)
DAV:   8     0.434470800672E+02   -0.89871E-05   -0.19430E-06  6144   0.420E-02    0.204E-02
DAV:   9     0.434470749801E+02   -0.50871E-05   -0.15996E-06  5088   0.196E-02    0.336E-03
DAV:  10     0.434470742291E+02   -0.75097E-06   -0.76323E-07  5056   0.146E-02
   1 F= 0.43447074E+02 E0= 0.43447074E+02  d E =-.627678E-98

Electric field gradients (V/A^2)
---------------------------------------------------------------------
 ion       V_xx      V_yy      V_zz      V_xy      V_xz      V_yz
---------------------------------------------------------------------
   1      49.593   -46.465    -3.128    12.849  -112.454   -21.787
   2     -11.340    14.472    -3.133   -48.057    75.103   -86.484
   3     -33.618    36.747    -3.129    35.182    37.368   108.273
   4     -33.618    36.747    -3.129    35.182    37.368   108.273
   5     -11.340    14.472    -3.133   -48.057    75.103   -86.484
   6      49.593   -46.465    -3.128    12.849  -112.454   -21.787
   7       1.442     1.436    -2.878     0.000    -0.005     0.002
   8       1.299     1.305    -2.604    -0.000    -0.008     0.002
```

At Hg1, atom 8 of the table, the tensor's principal values are 1.83, 1.84 and -3.67 V/Å². As 1 V/Å² is 10²⁰ V/m², Vzz = -0.367×10²¹ V/m², and η = |0.183 − (0.184)|/0.367 = 0.00. Its coupling is C_Q = eQVzz/h = 0.02418 × (387) × (-0.367) = -3.433 MHz.

| Site | Atoms | Vzz (10²¹ V/m²) | η |
| --- | --- | --- | --- |
| F1 | 6 | +14.997 ± 0.826 | 0.34 ± 0.02 |
| Ge1 | 1 | -0.314 ± 0.026 | 0.00 ± <0.01 |
| Hg1 | 1 | -0.367 ± 0.106 | 0.00 ± <0.01 |

| Site | Nucleus | C_Q (MHz) | Lines with no applied or hyperfine field (MHz) |
| --- | --- | --- | --- |
| Ge1 | ⁷³Ge | +1.49 ± 0.12 | 0.06, 0.12, 0.19, 0.25 |
| Hg1 | ²⁰¹Hg | -3.43 ± 1.00 | 1.72 |

### Mössbauer parameters from our DFT code

A Mössbauer spectrum senses three things at a nucleus. The electrons' density there moves the centre of the lines, which is the isomer shift. An electric field gradient splits them through the nucleus's quadrupole moment, and a magnetic field splits them through its magnetic moment.

It was set to use r²SCAN and HSE06, a cutoff of 500 eV, Gaussian smearing and no spin–orbit coupling, with the atoms held still. Its PAW datasets are its own defaults, not VASP's.

Our DFT code returns values at every nucleus. Those at Ge and Ru, which this study treats as Mössbauer elements, are listed below, rounded and with the atoms numbered as in VASP's tables. The column 'density' is the electrons' density at the nucleus in e/Å³. The column 'spin' is the density of spin-up minus spin-down electrons there, inner shells included, in the same unit, and 'moment' is the atom's spin moment in μB. The last six columns are the Cartesian components of the electric field gradient in 10²¹ V/m².

```
F2-1, r²SCAN, 3×3×2 k-points, smearing of 0.03 eV
warnings on these values: gradients_without_spin_orbit, stability_check_not_made
atom site       density      spin  moment       xx       yy       zz       xy       xz       yz
  45 Ge1     210004.610   -0.1930  -0.001   -3.767   -0.180    3.947    0.738    0.244   -1.372
  46 Ge2     210005.526   -0.0993  -0.001   -0.669    0.242    0.427   -0.376    0.881   -1.195
  47 Ge3     210011.431   -0.0061   0.000   -4.366    5.799   -1.433   -1.220   -0.140   -6.834
  48 Ru1     719001.668   -7.2710   1.548    1.386    4.507   -5.893    1.173    0.305   -0.848
  49 Ru2     719002.168   -7.3245   1.533    3.403   -1.443   -1.960    1.996    0.127   -0.293
  50 Ru3     719001.253   -7.3209   1.539   -0.080    3.253   -3.173    3.631    1.787   -1.141

F2-1, HSE06, 2×2×1 k-points, smearing of 0.03 eV
warnings on these values: gradients_without_spin_orbit, stability_check_not_made
atom site       density      spin  moment       xx       yy       zz       xy       xz       yz
  45 Ge1     209937.661   -0.1282   0.000   -4.015   -0.239    4.254    0.802    0.225   -1.486
  46 Ge2     209938.658   -0.1037  -0.001   -0.723    0.240    0.482   -0.423    0.927   -1.283
  47 Ge3     209945.023   -0.0072   0.000   -4.661    6.141   -1.481   -1.259   -0.208   -7.202
  48 Ru1     718508.765   -6.9718   1.626    1.387    4.548   -5.935    1.371    0.335   -0.859
  49 Ru2     718508.994   -6.9596   1.605    3.683   -1.595   -2.088    2.092    0.147   -0.290
  50 Ru3     718508.423   -7.0792   1.621   -0.133    3.532   -3.399    3.798    1.940   -1.375
```

```
GePbF6, r²SCAN, 4×4×4 k-points, smearing of 0.03 eV
warnings on these values: gradients_without_spin_orbit
atom site       density       xx       yy       zz       xy       xz       yz
   7 Ge1     210005.166    0.659    0.659   -1.318    0.000    0.000    0.000

GePbF6, HSE06, 4×4×4 k-points, smearing of 0.03 eV
warnings on these values: gradients_without_spin_orbit
atom site       density       xx       yy       zz       xy       xz       yz
   7 Ge1     209938.275    0.740    0.740   -1.480    0.000    0.000    0.000
```

```
HgGeF6, r²SCAN, 5×4×4 k-points, smearing of 0.03 eV
warnings on these values: symmetry_narrowed_by_mesh, gradients_without_spin_orbit
atom site       density       xx       yy       zz       xy       xz       yz
   7 Ge1     210004.907    0.179    0.179   -0.358    0.000    0.000    0.000

HgGeF6, HSE06, 5×4×4 k-points, smearing of 0.03 eV
warnings on these values: symmetry_narrowed_by_mesh, gradients_without_spin_orbit
atom site       density       xx       yy       zz       xy       xz       yz
   7 Ge1     209937.907    0.166    0.166   -0.332    0.000    0.000    0.000
```

The warning gradients_without_spin_orbit means that spin–orbit coupling, which was left out, can change the field gradients at and near heavy atoms. The warning stability_check_not_made means that the run didn't test whether a lower electronic state lies close to the one that it found. The warning symmetry_narrowed_by_mesh means that the k-mesh has less symmetry than the crystal and the electrons take the mesh's, so like atoms can differ and a gradient can gain parts that the crystal's symmetry forbids.

Where a site has several atoms, its value is their mean. Where r²SCAN gives a and HSE06 gives b, the result is (a + b)/2 ± |a − b|/2. That ± shows how much the choice of functional matters, together with the k-mesh where the two runs' meshes differ. It leaves out any error that both runs share, such as from the structure or from the atoms' vibrations.

The isomer shift between two sites of one isotope is δ = α Δρ, where Δρ is the difference between the electrons' densities at their nuclei. The factor α depends on how the nucleus's size changes when it is excited, and can have either sign. These runs don't give α, so no shift is stated in mm/s, and whether a spectrometer would resolve two sites is left open. The ratios between one element's differences in density are still those between its differences in isomer shift. A measured line also moves with the atoms' vibrations (the second-order Doppler shift), which isn't included.

Nearly all of the density at a nucleus comes from the innermost shells, which bonding hardly changes, and its total depends on the functional. So a difference is only taken within one functional, from a calculated site that serves as the element's zero. The zero for Ge is Ge1 of GePbF6. There r²SCAN's total minus HSE06's is 210005.166 − 209938.275 = +66.891 e/Å³. There r²SCAN's total minus HSE06's is 718999.889 − 718506.480 = +493.409 e/Å³.

| Phase | Site | Atoms | r²SCAN | HSE06 | Density difference Δρ (e/Å³) |
| --- | --- | --- | --- | --- | --- |
| F2-1 | Ge1 | 1 | 210004.610 − 210005.166 = -0.556 | 209937.661 − 209938.275 = -0.614 | -0.58 ± 0.03 |
| F2-1 | Ge2 | 1 | 210005.526 − 210005.166 = +0.360 | 209938.658 − 209938.275 = +0.383 | +0.37 ± 0.01 |
| F2-1 | Ge3 | 1 | 210011.431 − 210005.166 = +6.265 | 209945.023 − 209938.275 = +6.748 | +6.51 ± 0.24 |
| GePbF6 | Ge1 | 1 | 210005.166 − 210005.166 = +0.000 | 209938.275 − 209938.275 = +0.000 | 0 (by definition) |
| HgGeF6 | Ge1 | 1 | 210004.907 − 210005.166 = -0.259 | 209937.907 − 209938.275 = -0.368 | -0.31 ± 0.05 |
| F2-1 | Ru1 | 1 | 719001.668 − 718999.889 = +1.779 | 718508.765 − 718506.480 = +2.285 | +2.03 ± 0.25 |
| F2-1 | Ru2 | 1 | 719002.168 − 718999.889 = +2.279 | 718508.994 − 718506.480 = +2.514 | +2.40 ± 0.12 |
| F2-1 | Ru3 | 1 | 719001.253 − 718999.889 = +1.364 | 718508.423 − 718506.480 = +1.943 | +1.65 ± 0.29 |

Among the sites of Ge in F2-1, Ge1 and Ge3 lie farthest apart in density, and so in isomer shift. Their difference is 210004.610 − 210011.431 = -6.821 e/Å³ in r²SCAN and 209937.661 − 209945.023 = -7.362 e/Å³ in HSE06, or -7.09 ± 0.27 e/Å³. Between F2-1 and a competing phase, the two sites of Ge in the table that an isomer shift would separate least are Ge1 of F2-1 and Ge1 of HgGeF6. Their difference is 210004.610 − 210004.907 = -0.297 e/Å³ in r²SCAN and 209937.661 − 209937.907 = -0.246 e/Å³ in HSE06, or -0.27 ± 0.03 e/Å³.

Among the sites of Ru in F2-1, Ru2 and Ru3 lie farthest apart in density, and so in isomer shift. Their difference is 719002.168 − 719001.253 = +0.915 e/Å³ in r²SCAN and 718508.994 − 718508.423 = +0.571 e/Å³ in HSE06, or +0.74 ± 0.17 e/Å³. Their difference is 719002.168 − 719002.190 = -0.022 e/Å³ in r²SCAN and 718508.994 − 718508.959 = +0.035 e/Å³ in HSE06, or +0.01 ± 0.03 e/Å³, so the runs disagree about which is the higher.

The field gradient sets the quadrupole splitting, and our DFT code's is a second program's value to set beside VASP's. Each atom's tensor above is diagonalised by itself, and the site's eigenvalues are named so that |Vzz| ≥ |Vyy| ≥ |Vxx|. The asymmetry is η = (Vxx − Vyy)/Vzz. The eigenvalues are in 10²¹ V/m².

| Phase | Site | Functional | Vxx | Vyy | Vzz | η |
| --- | --- | --- | --- | --- | --- | --- |
| F2-1 | Ge1 | r²SCAN | -0.414 | -3.947 | +4.362 | (-0.414 − (-3.947))/4.362 = 0.810 |
| F2-1 | Ge1 | HSE06 | -0.489 | -4.212 | +4.701 | (-0.489 − (-4.212))/4.701 = 0.792 |
| F2-1 | Ge2 | r²SCAN | -0.620 | -1.239 | +1.860 | (-0.620 − (-1.239))/1.860 = 0.333 |
| F2-1 | Ge2 | HSE06 | -0.700 | -1.301 | +2.000 | (-0.700 − (-1.301))/2.000 = 0.300 |
| F2-1 | Ge3 | r²SCAN | -4.057 | -5.924 | +9.981 | (-4.057 − (-5.924))/9.981 = 0.187 |
| F2-1 | Ge3 | HSE06 | -4.280 | -6.262 | +10.540 | (-4.280 − (-6.262))/10.540 = 0.188 |
| GePbF6 | Ge1 | r²SCAN | +0.659 | +0.659 | -1.318 | (0.659 − 0.659)/(-1.318) = 0.000 |
| GePbF6 | Ge1 | HSE06 | +0.740 | +0.740 | -1.480 | (0.740 − 0.740)/(-1.480) = 0.000 |
| HgGeF6 | Ge1 | r²SCAN | +0.179 | +0.179 | -0.358 | (0.179 − 0.179)/(-0.358) = 0.000 |
| HgGeF6 | Ge1 | HSE06 | +0.166 | +0.166 | -0.332 | (0.166 − 0.166)/(-0.332) = 0.000 |
| F2-1 | Ru1 | r²SCAN | +1.038 | +4.945 | -5.984 | (1.038 − 4.945)/(-5.984) = 0.653 |
| F2-1 | Ru1 | HSE06 | +0.929 | +5.103 | -6.032 | (0.929 − 5.103)/(-6.032) = 0.692 |
| F2-1 | Ru2 | r²SCAN | -1.726 | -2.394 | +4.119 | (-1.726 − (-2.394))/4.119 = 0.162 |
| F2-1 | Ru2 | HSE06 | -1.863 | -2.549 | +4.412 | (-1.863 − (-2.549))/4.412 = 0.155 |
| F2-1 | Ru3 | r²SCAN | -0.636 | -4.945 | +5.582 | (-0.636 − (-4.945))/5.582 = 0.772 |
| F2-1 | Ru3 | HSE06 | -0.545 | -5.374 | +5.919 | (-0.545 − (-5.374))/5.919 = 0.816 |

Ge1 of HgGeF6 lies on an axis of threefold or higher symmetry, so its η is 0. A run can give another value only because its k-mesh lacks that axis.

Taken together, the runs give these gradients.

| Phase | Site | Atoms | Vzz (10²¹ V/m²) | η |
| --- | --- | --- | --- | --- |
| F2-1 | Ge1 | 1 | +4.53 ± 0.17 | 0.80 ± 0.01 |
| F2-1 | Ge2 | 1 | +1.93 ± 0.07 | 0.32 ± 0.02 |
| F2-1 | Ge3 | 1 | +10.26 ± 0.28 | 0.19 ± <0.01 |
| GePbF6 | Ge1 | 1 | -1.40 ± 0.08 | 0.00 ± <0.01 |
| HgGeF6 | Ge1 | 1 | -0.34 ± 0.01 | 0 (by symmetry) |
| F2-1 | Ru1 | 1 | -6.01 ± 0.02 | 0.67 ± 0.02 |
| F2-1 | Ru2 | 1 | +4.27 ± 0.15 | 0.16 ± <0.01 |
| F2-1 | Ru3 | 1 | +5.75 ± 0.17 | 0.79 ± 0.02 |

A spin density s at the nucleus makes the Fermi contact field B = (2/3) μ₀ μB s, which splits the lines magnetically while the spins are ordered. With SciPy's physical constants, 1 e/Å³ gives (2/3) × 1.25664×10⁻⁶ T m/A × 9.27401×10⁻²⁴ A m² × 10³⁰ m⁻³ = 7.769 T. Where a site's atoms have moments of at least 0.5 μB in every run, s is multiplied by the sign of the atom's moment, so that a negative field opposes that moment. At other sites only the size of s is used, and the field is written with no sign.

| Phase | Site | Atoms | Cell's starting spins | r²SCAN | HSE06 | Contact field (T) |
| --- | --- | --- | --- | --- | --- | --- |
| F2-1 | Ge1 | 1 | parallel | 7.769 × 0.1930 = 1.50 | 7.769 × 0.1282 = 1.00 | 1.2 ± 0.2 |
| F2-1 | Ge2 | 1 | parallel | 7.769 × 0.0993 = 0.77 | 7.769 × 0.1037 = 0.81 | 0.8 ± <0.1 |
| F2-1 | Ge3 | 1 | parallel | 7.769 × 0.0061 = 0.05 | 7.769 × 0.0072 = 0.06 | 0.1 ± <0.1 |
| F2-1 | Ru1 | 1 | parallel | 7.769 × (-7.2710) = -56.49 | 7.769 × (-6.9718) = -54.16 | -55.3 ± 1.2 |
| F2-1 | Ru2 | 1 | parallel | 7.769 × (-7.3245) = -56.90 | 7.769 × (-6.9596) = -54.07 | -55.5 ± 1.4 |
| F2-1 | Ru3 | 1 | parallel | 7.769 × (-7.3209) = -56.88 | 7.769 × (-7.0792) = -55.00 | -55.9 ± 0.9 |

This is only the contact part of the hyperfine field. A measured splitting also holds the orbital and dipolar parts, which aren't included here. There is no row for GePbF6 and HgGeF6, which ran without spin.

### Pictures

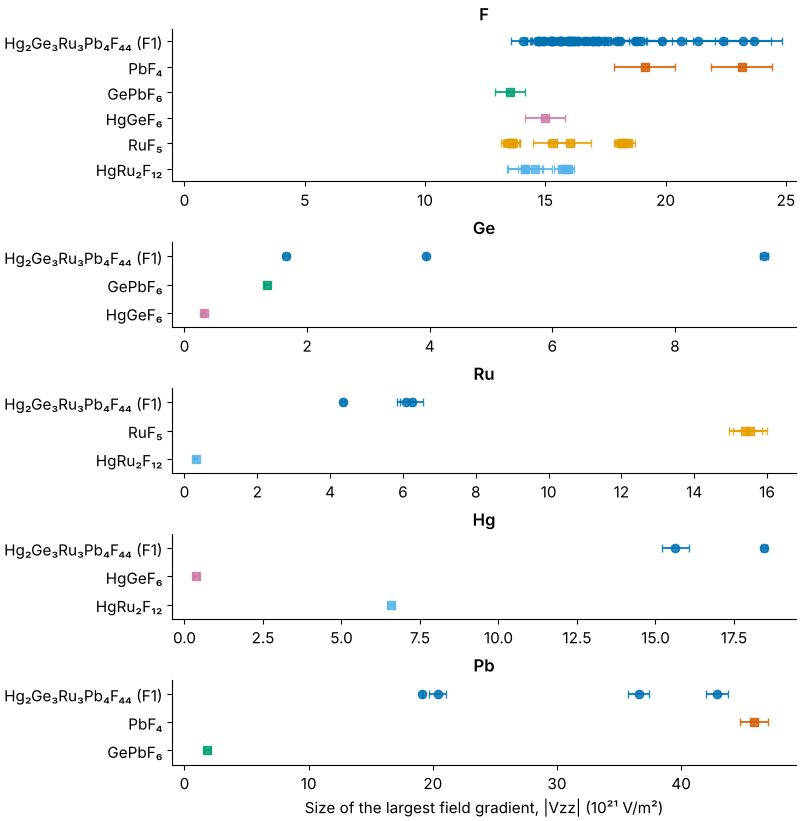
The size of the largest principal field gradient, |Vzz|, at each site of Hg2Ge3Ru3Pb4F44 (F1), as circles, and of its competing phases, as squares, in VASP's r²SCAN+U. A bar is the change to LAK. Each element has its own scale.

Each is the whole time from the start to the converged result. Like runs can differ several times over from one machine to another.

```
Our DFT code, r²SCAN, densities at the nuclei, Hg2Ge3Ru3Pb4F44 (F2-1), 56 atoms, 500 eV, 3×3×2 k-points: 1.7 min on 16 virtual CPU cores (Intel(R) Xeon(R) Processor)
Our DFT code, HSE06, densities at the nuclei, Hg2Ge3Ru3Pb4F44 (F2-1), 56 atoms, 500 eV, 2×2×1 k-points: 21.8 min on 16 virtual CPU cores (Intel(R) Xeon(R) Processor @ 2.50GHz)
Our DFT code, r²SCAN, densities at the nuclei, GePbF6, 8 atoms, 500 eV, 4×4×4 k-points: 0.08 min on 16 virtual CPU cores (Intel(R) Xeon(R) Processor)
Our DFT code, HSE06, densities at the nuclei, GePbF6, 8 atoms, 500 eV, 4×4×4 k-points: 0.33 min on 16 virtual CPU cores (Intel(R) Xeon(R) Processor @ 2.50GHz)
Our DFT code, r²SCAN, densities at the nuclei, HgGeF6, 8 atoms, 500 eV, 5×4×4 k-points: 0.10 min on 16 virtual CPU cores (Intel(R) Xeon(R) Processor @ 2.50GHz)
Our DFT code, HSE06, densities at the nuclei, HgGeF6, 8 atoms, 500 eV, 5×4×4 k-points: 0.45 min on 16 virtual CPU cores (Intel(R) Xeon(R) Processor @ 2.30GHz)
```

Further known sources of error: the PAW files or their frozen cores.

## Valence photoemission of Hg2Ge3Ru3Pb4F44, polymorph F1

An X-ray ejects a valence electron from close to a nucleus, where its orbital is much as in the free atom. So the spectrum is the density of filled states, with each element's s, p, d and f parts weighted by that atomic shell's cross-section: I(E) = Σ (σ/s) × D(E), with s the share that is explained below. The weights fall at different rates as the photons harden, so two photon energies tell the orbitals apart.

The states are from r²SCAN+U, at a cutoff of 500 eV, on the structure that r²SCAN+rVV10 relaxed, and are repeated in LAK, a meta-GGA of another design, for an error bar. Their energies are Kohn–Sham levels, which put localised bands at too small a binding energy. Spin–orbit splitting, satellites, lifetimes and the angle of emission are left out. Spectra are broadened to 0.6 eV at half height.

A cross-section is for a whole electron, while D(E) counts only the part of each state that lies inside the atoms' spheres. So each cross-section is divided by the share of the free atom's orbital that lies inside the same sphere. That is rough where the share is small, as for a cation's empty outer shells.

Nothing bound by more than 34 eV is shown.

Ordering of polymorph F1: F2-1, P1, 56 atoms, standing for orderings with 100% of the polymorph's weight at 300 K.

U − J is 2.1 eV on Ru (set by HSE06's moment), in r²SCAN and LAK alike. The orbitals' filling isn't controlled, so a shell that can be filled in several ways need not be in the lowest, or in the same one in every run.

They made up the lowest mixture of competing phases at 0 K in the learned potential of the structure search. DFT may favour another mixture, so a sample that split could hold other phases, with other spectra.

The cross-sections are calculated for free atoms in their ground configurations, in the Hartree–Fock–Slater model, without relativity. For each electron of a shell l they are σ = (4π²αω/3)[l R(l − 1)² + (l + 1) R(l + 1)²]/(2l + 1), with R the radial dipole integral to the continuum. Each orbital is given the cross-section of the element's outermost shell of that kind. Where the filled s or p shell beneath is in the valence too, states within 6 eV of that deep band's peak are given the deep shell's cross-section instead. A d or f part with no such shell in the valence is mostly the neighbours' tails, and gets no weight.

| Shell | Level in the free atom (eV) | Barns per electron at 1.5 keV | Barns per electron at 6 keV | Radius set for the sphere (Å) | Share inside it |
| --- | --- | --- | --- | --- | --- |
| F 2s | -35.9 | 1400 | 29.8 | 0.85 | 0.908 |
| F 2p | -17.0 | 126 | 0.679 | 0.85 | 0.846 |
| Ge 4s | -14.4 | 744 | 42.5 | 1.2 | 0.66 |
| Ge 4p | -6.4 | 382 | 9.03 | 1.2 | 0.387 |
| Ge 3d | -39.4 | 1880 | 9.91 | 1.2 | 0.997 |
| Ru 5s | -6.0 | 243 | 16.1 | 1.45 | 0.307 |
| Ru 5p | -3.2 | 83.3 | 3.13 | 1.45 | 0.0803 |
| Ru 4d | -9.4 | 1290 | 13.1 | 1.45 | 0.93 |
| Hg 5d | -17.3 | 2990 | 113 | 1.32 | 0.955 |
| Pb 6s | -12.1 | 567 | 44.1 | 1.45 | 0.658 |
| Pb 6p | -5.8 | 339 | 24.6 | 1.45 | 0.385 |
| Pb 5d | -30.8 | 3830 | 153 | 1.45 | 0.992 |
| Hg 6s | -7.7 | 355 | 27.6 | 1.32 | 0.361 |
| Hg 6p | -3.6 | 130 | 9.32 | 1.32 | 0.107 |

### Hg2Ge3Ru3Pb4F44, polymorph F1, ordering F2-1

In r²SCAN+U, on a 4×4×2 mesh, the highest filled level is at 0.1315 eV. The settings and the last cycles are below, and then, as a sample of VASP's projections, those of the highest filled band of spin up at the first k-point. The atoms are 44 F, 3 Ge, 3 Ru, 2 Hg, 4 Pb, in that order.

```
ENCUT = 500
ISMEAR = 0
SIGMA = 0.03
ISPIN = 2
LDAU = True
LDAUL = -1 -1 2 -1 -1
LDAUU = 0.0 0.0 2.1 0.0 0.0
METAGGA = R2SCAN
LORBIT = 1
RWIGS = 0.85 1.2 1.45 1.32 1.45

       N       E                     dE             d eps       ncg     rms          rms(c)
DAV:  17    -0.691194248908E+03   -0.72926E-04   -0.68996E-04 36328   0.146E-01    0.111E-01
DAV:  18    -0.691194260031E+03   -0.11123E-04   -0.11411E-04 20904   0.705E-02
   1 F= -.69119426E+03 E0= -.69119426E+03  d E =-.936852E-22  mag=     8.0020

band   255 # energy   -1.44271817 # occ.  1.00000000
ion      s     py     pz     px    dxy    dyz    dz2    dxz  x2-y2  fy3x2   fxyz   fyz2    fz3   fxz2   fzx2    fx3    tot
    1  0.000  0.000  0.000  0.000  0.000  0.000  0.000  0.000  0.000  0.000  0.000  0.000  0.000  0.000  0.000  0.000  0.000
    2  0.000  0.000  0.012  0.000  0.000  0.000  0.000  0.000  0.000  0.000  0.000  0.000  0.000  0.000  0.000  0.000  0.013
    3  0.000  0.000  0.002  0.000  0.000  0.000  0.000  0.000  0.000  0.000  0.000  0.000  0.000  0.000  0.000  0.000  0.003
    4  0.000  0.001  0.008  0.040  0.000  0.000  0.000  0.000  0.000  0.000  0.000  0.000  0.000  0.000  0.000  0.000  0.049
    5  0.000  0.000  0.000  0.000  0.000  0.000  0.000  0.000  0.000  0.000  0.000  0.000  0.000  0.000  0.000  0.000  0.000
    6  0.000  0.020  0.017  0.008  0.000  0.000  0.000  0.000  0.000  0.000  0.000  0.000  0.000  0.000  0.000  0.000  0.044
    7  0.000  0.001  0.015  0.034  0.000  0.000  0.000  0.000  0.000  0.000  0.000  0.000  0.000  0.000  0.000  0.000  0.050
    8  0.000  0.005  0.002  0.002  0.000  0.000  0.000  0.000  0.000  0.000  0.000  0.000  0.000  0.000  0.000  0.000  0.009
    9  0.000  0.000  0.000  0.000  0.000  0.000  0.000  0.000  0.000  0.000  0.000  0.000  0.000  0.000  0.000  0.000  0.000
   10  0.000  0.000  0.003  0.000  0.000  0.000  0.000  0.000  0.000  0.000  0.000  0.000  0.000  0.000  0.000  0.000  0.003
   11  0.000  0.000  0.000  0.000  0.000  0.000  0.000  0.000  0.000  0.000  0.000  0.000  0.000  0.000  0.000  0.000  0.000
   12  0.000  0.000  0.000  0.000  0.000  0.000  0.000  0.000  0.000  0.000  0.000  0.000  0.000  0.000  0.000  0.000  0.000
   13  0.000  0.043  0.010  0.003  0.000  0.000  0.000  0.000  0.000  0.000  0.000  0.000  0.000  0.000  0.000  0.000  0.056
   14  0.000  0.000  0.002  0.000  0.000  0.000  0.000  0.000  0.000  0.000  0.000  0.000  0.000  0.000  0.000  0.000  0.002
   15  0.000  0.000  0.000  0.000  0.000  0.000  0.000  0.000  0.000  0.000  0.000  0.000  0.000  0.000  0.000  0.000  0.000
   16  0.000  0.000  0.002  0.000  0.000  0.000  0.000  0.000  0.000  0.000  0.000  0.000  0.000  0.000  0.000  0.000  0.003
   17  0.000  0.000  0.023  0.002  0.000  0.000  0.000  0.000  0.000  0.000  0.000  0.000  0.000  0.000  0.000  0.000  0.025
   18  0.000  0.010  0.010  0.001  0.000  0.000  0.000  0.000  0.000  0.000  0.000  0.000  0.000  0.000  0.000  0.000  0.021
   19  0.000  0.000  0.000  0.000  0.000  0.000  0.000  0.000  0.000  0.000  0.000  0.000  0.000  0.000  0.000  0.000  0.000
   20  0.000  0.000  0.000  0.000  0.000  0.000  0.000  0.000  0.000  0.000  0.000  0.000  0.000  0.000  0.000  0.000  0.000
   21  0.000  0.001  0.001  0.000  0.000  0.000  0.000  0.000  0.000  0.000  0.000  0.000  0.000  0.000  0.000  0.000  0.002
   22  0.000  0.000  0.003  0.005  0.000  0.000  0.000  0.000  0.000  0.000  0.000  0.000  0.000  0.000  0.000  0.000  0.008
   23  0.000  0.001  0.000  0.002  0.000  0.000  0.000  0.000  0.000  0.000  0.000  0.000  0.000  0.000  0.000  0.000  0.003
   24  0.000  0.000  0.000  0.001  0.000  0.000  0.000  0.000  0.000  0.000  0.000  0.000  0.000  0.000  0.000  0.000  0.001
   25  0.000  0.000  0.000  0.000  0.000  0.000  0.000  0.000  0.000  0.000  0.000  0.000  0.000  0.000  0.000  0.000  0.000
   26  0.000  0.000  0.001  0.000  0.000  0.000  0.000  0.000  0.000  0.000  0.000  0.000  0.000  0.000  0.000  0.000  0.001
   27  0.000  0.000  0.002  0.000  0.000  0.000  0.000  0.000  0.000  0.000  0.000  0.000  0.000  0.000  0.000  0.000  0.002
   28  0.000  0.003  0.000  0.000  0.000  0.000  0.000  0.000  0.000  0.000  0.000  0.000  0.000  0.000  0.000  0.000  0.003
   29  0.000  0.001  0.000  0.002  0.000  0.000  0.000  0.000  0.000  0.000  0.000  0.000  0.000  0.000  0.000  0.000  0.003
   30  0.000  0.000  0.000  0.000  0.000  0.000  0.000  0.000  0.000  0.000  0.000  0.000  0.000  0.000  0.000  0.000  0.001
   31  0.000  0.033  0.000  0.022  0.000  0.000  0.000  0.000  0.000  0.000  0.000  0.000  0.000  0.000  0.000  0.000  0.055
   32  0.000  0.007  0.002  0.001  0.000  0.000  0.000  0.000  0.000  0.000  0.000  0.000  0.000  0.000  0.000  0.000  0.011
   33  0.000  0.000  0.000  0.000  0.000  0.000  0.000  0.000  0.000  0.000  0.000  0.000  0.000  0.000  0.000  0.000  0.000
   34  0.000  0.000  0.000  0.001  0.000  0.000  0.000  0.000  0.000  0.000  0.000  0.000  0.000  0.000  0.000  0.000  0.001
   35  0.000  0.022  0.001  0.015  0.000  0.000  0.000  0.000  0.000  0.000  0.000  0.000  0.000  0.000  0.000  0.000  0.038
   36  0.000  0.000  0.000  0.000  0.000  0.000  0.000  0.000  0.000  0.000  0.000  0.000  0.000  0.000  0.000  0.000  0.000
   37  0.000  0.000  0.000  0.000  0.000  0.000  0.000  0.000  0.000  0.000  0.000  0.000  0.000  0.000  0.000  0.000  0.000
   38  0.000  0.000  0.000  0.000  0.000  0.000  0.000  0.000  0.000  0.000  0.000  0.000  0.000  0.000  0.000  0.000  0.000
   39  0.000  0.000  0.000  0.000  0.000  0.000  0.000  0.000  0.000  0.000  0.000  0.000  0.000  0.000  0.000  0.000  0.001
   40  0.000  0.005  0.004  0.002  0.000  0.000  0.000  0.000  0.000  0.000  0.000  0.000  0.000  0.000  0.000  0.000  0.011
   41  0.000  0.002  0.023  0.024  0.000  0.000  0.000  0.000  0.000  0.000  0.000  0.000  0.000  0.000  0.000  0.000  0.049
   42  0.000  0.000  0.000  0.000  0.000  0.000  0.000  0.000  0.000  0.000  0.000  0.000  0.000  0.000  0.000  0.000  0.000
   43  0.000  0.007  0.022  0.004  0.000  0.000  0.000  0.000  0.000  0.000  0.000  0.000  0.000  0.000  0.000  0.000  0.033
   44  0.000  0.000  0.002  0.027  0.000  0.000  0.000  0.000  0.000  0.000  0.000  0.000  0.000  0.000  0.000  0.000  0.029
   45  0.000  0.000  0.000  0.000  0.000  0.000  0.000  0.000  0.000  0.000  0.000  0.000  0.000  0.000  0.000  0.000  0.000
   46  0.000  0.000  0.000  0.000  0.000  0.000  0.000  0.000  0.000  0.000  0.000  0.000  0.000  0.000  0.000  0.000  0.000
   47  0.000  0.000  0.000  0.000  0.000  0.000  0.000  0.000  0.000  0.000  0.000  0.000  0.000  0.000  0.000  0.000  0.000
   48  0.000  0.000  0.000  0.000  0.002  0.046  0.000  0.036  0.002  0.000  0.000  0.000  0.000  0.000  0.000  0.000  0.086
   49  0.000  0.000  0.000  0.000  0.077  0.008  0.012  0.011  0.010  0.000  0.000  0.000  0.000  0.000  0.000  0.000  0.119
   50  0.000  0.000  0.000  0.000  0.026  0.004  0.095  0.010  0.006  0.000  0.000  0.000  0.000  0.000  0.000  0.000  0.142
   51  0.000  0.000  0.000  0.000  0.000  0.000  0.000  0.000  0.000  0.000  0.000  0.000  0.000  0.000  0.000  0.000  0.000
   52  0.000  0.000  0.000  0.000  0.000  0.002  0.001  0.000  0.000  0.000  0.000  0.000  0.000  0.000  0.000  0.000  0.003
   53  0.000  0.000  0.000  0.000  0.000  0.000  0.000  0.000  0.000  0.000  0.000  0.000  0.000  0.000  0.000  0.000  0.000
   54  0.000  0.000  0.000  0.000  0.000  0.000  0.000  0.000  0.000  0.000  0.000  0.000  0.000  0.000  0.000  0.000  0.000
   55  0.000  0.000  0.000  0.000  0.000  0.000  0.000  0.000  0.000  0.000  0.000  0.000  0.000  0.000  0.000  0.000  0.001
   56  0.000  0.000  0.000  0.000  0.000  0.000  0.000  0.000  0.000  0.000  0.000  0.000  0.000  0.000  0.000  0.000  0.000
tot    0.001  0.162  0.166  0.200  0.105  0.060  0.109  0.058  0.018  0.000  0.000  0.000  0.000  0.000  0.000  0.001  0.881
```

In LAK+U, on a 4×4×2 mesh, the highest filled level is at 0.1611 eV. The settings and the last cycles are below, and then, as a sample of VASP's projections, those of the highest filled band of spin up at the first k-point. The atoms are 44 F, 3 Ge, 3 Ru, 2 Hg, 4 Pb, in that order.

```
ENCUT = 500
ISMEAR = 0
SIGMA = 0.03
ISPIN = 2
LDAU = True
LDAUL = -1 -1 2 -1 -1
LDAUU = 0.0 0.0 2.1 0.0 0.0
METAGGA = LAK
LORBIT = 1
RWIGS = 0.85 1.2 1.45 1.32 1.45

       N       E                     dE             d eps       ncg     rms          rms(c)
DAV:  18     0.248404144487E+03   -0.18803E-03   -0.40066E-04 30080   0.198E-01    0.582E-02
DAV:  19     0.248404092014E+03   -0.52472E-04   -0.36827E-04 28040   0.908E-02
   1 F= 0.24840409E+03 E0= 0.24840409E+03  d E =-.403701E-44  mag=     8.0002

band   255 # energy   -1.53565172 # occ.  1.00000000
ion      s     py     pz     px    dxy    dyz    dz2    dxz  x2-y2  fy3x2   fxyz   fyz2    fz3   fxz2   fzx2    fx3    tot
    1  0.000  0.000  0.000  0.000  0.000  0.000  0.000  0.000  0.000  0.000  0.000  0.000  0.000  0.000  0.000  0.000  0.000
    2  0.000  0.000  0.013  0.001  0.000  0.000  0.000  0.000  0.000  0.000  0.000  0.000  0.000  0.000  0.000  0.000  0.014
    3  0.000  0.000  0.002  0.000  0.000  0.000  0.000  0.000  0.000  0.000  0.000  0.000  0.000  0.000  0.000  0.000  0.003
    4  0.000  0.002  0.007  0.042  0.000  0.000  0.000  0.000  0.000  0.000  0.000  0.000  0.000  0.000  0.000  0.000  0.051
    5  0.000  0.000  0.000  0.000  0.000  0.000  0.000  0.000  0.000  0.000  0.000  0.000  0.000  0.000  0.000  0.000  0.000
    6  0.000  0.023  0.015  0.005  0.000  0.000  0.000  0.000  0.000  0.000  0.000  0.000  0.000  0.000  0.000  0.000  0.043
    7  0.000  0.000  0.012  0.029  0.000  0.000  0.000  0.000  0.000  0.000  0.000  0.000  0.000  0.000  0.000  0.000  0.042
    8  0.000  0.004  0.001  0.003  0.000  0.000  0.000  0.000  0.000  0.000  0.000  0.000  0.000  0.000  0.000  0.000  0.008
    9  0.000  0.000  0.000  0.000  0.000  0.000  0.000  0.000  0.000  0.000  0.000  0.000  0.000  0.000  0.000  0.000  0.000
   10  0.000  0.000  0.004  0.000  0.000  0.000  0.000  0.000  0.000  0.000  0.000  0.000  0.000  0.000  0.000  0.000  0.004
   11  0.000  0.000  0.000  0.000  0.000  0.000  0.000  0.000  0.000  0.000  0.000  0.000  0.000  0.000  0.000  0.000  0.000
   12  0.000  0.000  0.000  0.000  0.000  0.000  0.000  0.000  0.000  0.000  0.000  0.000  0.000  0.000  0.000  0.000  0.000
   13  0.000  0.049  0.011  0.004  0.000  0.000  0.000  0.000  0.000  0.000  0.000  0.000  0.000  0.000  0.000  0.000  0.063
   14  0.000  0.000  0.003  0.000  0.000  0.000  0.000  0.000  0.000  0.000  0.000  0.000  0.000  0.000  0.000  0.000  0.003
   15  0.000  0.000  0.000  0.000  0.000  0.000  0.000  0.000  0.000  0.000  0.000  0.000  0.000  0.000  0.000  0.000  0.000
   16  0.000  0.000  0.002  0.000  0.000  0.000  0.000  0.000  0.000  0.000  0.000  0.000  0.000  0.000  0.000  0.000  0.003
   17  0.000  0.000  0.025  0.002  0.000  0.000  0.000  0.000  0.000  0.000  0.000  0.000  0.000  0.000  0.000  0.000  0.027
   18  0.000  0.019  0.017  0.002  0.000  0.000  0.000  0.000  0.000  0.000  0.000  0.000  0.000  0.000  0.000  0.000  0.038
   19  0.000  0.000  0.000  0.000  0.000  0.000  0.000  0.000  0.000  0.000  0.000  0.000  0.000  0.000  0.000  0.000  0.000
   20  0.000  0.000  0.000  0.000  0.000  0.000  0.000  0.000  0.000  0.000  0.000  0.000  0.000  0.000  0.000  0.000  0.000
   21  0.000  0.001  0.001  0.000  0.000  0.000  0.000  0.000  0.000  0.000  0.000  0.000  0.000  0.000  0.000  0.000  0.002
   22  0.000  0.000  0.005  0.007  0.000  0.000  0.000  0.000  0.000  0.000  0.000  0.000  0.000  0.000  0.000  0.000  0.011
   23  0.000  0.001  0.000  0.003  0.000  0.000  0.000  0.000  0.000  0.000  0.000  0.000  0.000  0.000  0.000  0.000  0.004
   24  0.000  0.000  0.000  0.001  0.000  0.000  0.000  0.000  0.000  0.000  0.000  0.000  0.000  0.000  0.000  0.000  0.001
   25  0.000  0.000  0.000  0.000  0.000  0.000  0.000  0.000  0.000  0.000  0.000  0.000  0.000  0.000  0.000  0.000  0.000
   26  0.000  0.000  0.001  0.000  0.000  0.000  0.000  0.000  0.000  0.000  0.000  0.000  0.000  0.000  0.000  0.000  0.001
   27  0.000  0.000  0.002  0.000  0.000  0.000  0.000  0.000  0.000  0.000  0.000  0.000  0.000  0.000  0.000  0.000  0.002
   28  0.000  0.003  0.000  0.001  0.000  0.000  0.000  0.000  0.000  0.000  0.000  0.000  0.000  0.000  0.000  0.000  0.004
   29  0.000  0.001  0.000  0.003  0.000  0.000  0.000  0.000  0.000  0.000  0.000  0.000  0.000  0.000  0.000  0.000  0.004
   30  0.000  0.000  0.000  0.000  0.000  0.000  0.000  0.000  0.000  0.000  0.000  0.000  0.000  0.000  0.000  0.000  0.001
   31  0.000  0.038  0.000  0.025  0.000  0.000  0.000  0.000  0.000  0.000  0.000  0.000  0.000  0.000  0.000  0.000  0.064
   32  0.000  0.008  0.002  0.001  0.000  0.000  0.000  0.000  0.000  0.000  0.000  0.000  0.000  0.000  0.000  0.000  0.011
   33  0.000  0.000  0.000  0.000  0.000  0.000  0.000  0.000  0.000  0.000  0.000  0.000  0.000  0.000  0.000  0.000  0.000
   34  0.000  0.000  0.000  0.001  0.000  0.000  0.000  0.000  0.000  0.000  0.000  0.000  0.000  0.000  0.000  0.000  0.001
   35  0.000  0.027  0.001  0.018  0.000  0.000  0.000  0.000  0.000  0.000  0.000  0.000  0.000  0.000  0.000  0.000  0.047
   36  0.000  0.000  0.000  0.000  0.000  0.000  0.000  0.000  0.000  0.000  0.000  0.000  0.000  0.000  0.000  0.000  0.000
   37  0.000  0.000  0.000  0.000  0.000  0.000  0.000  0.000  0.000  0.000  0.000  0.000  0.000  0.000  0.000  0.000  0.000
   38  0.000  0.000  0.000  0.000  0.000  0.000  0.000  0.000  0.000  0.000  0.000  0.000  0.000  0.000  0.000  0.000  0.001
   39  0.000  0.000  0.001  0.000  0.000  0.000  0.000  0.000  0.000  0.000  0.000  0.000  0.000  0.000  0.000  0.000  0.001
   40  0.000  0.003  0.003  0.002  0.000  0.000  0.000  0.000  0.000  0.000  0.000  0.000  0.000  0.000  0.000  0.000  0.009
   41  0.000  0.001  0.017  0.019  0.000  0.000  0.000  0.000  0.000  0.000  0.000  0.000  0.000  0.000  0.000  0.000  0.037
   42  0.000  0.000  0.000  0.000  0.000  0.000  0.000  0.000  0.000  0.000  0.000  0.000  0.000  0.000  0.000  0.000  0.000
   43  0.000  0.007  0.017  0.002  0.000  0.000  0.000  0.000  0.000  0.000  0.000  0.000  0.000  0.000  0.000  0.000  0.027
   44  0.000  0.000  0.001  0.028  0.000  0.000  0.000  0.000  0.000  0.000  0.000  0.000  0.000  0.000  0.000  0.000  0.029
   45  0.000  0.000  0.000  0.000  0.000  0.000  0.000  0.000  0.000  0.000  0.000  0.000  0.000  0.000  0.000  0.000  0.000
   46  0.000  0.000  0.000  0.000  0.000  0.000  0.000  0.000  0.000  0.000  0.000  0.000  0.000  0.000  0.000  0.000  0.000
   47  0.000  0.000  0.000  0.000  0.000  0.000  0.000  0.000  0.000  0.000  0.000  0.000  0.000  0.000  0.000  0.000  0.000
   48  0.000  0.000  0.000  0.000  0.002  0.048  0.000  0.038  0.002  0.000  0.000  0.000  0.000  0.000  0.000  0.000  0.090
   49  0.000  0.000  0.000  0.000  0.075  0.006  0.008  0.010  0.012  0.000  0.000  0.000  0.000  0.000  0.000  0.001  0.112
   50  0.000  0.000  0.000  0.000  0.020  0.006  0.068  0.010  0.003  0.000  0.000  0.000  0.000  0.000  0.000  0.000  0.107
   51  0.000  0.000  0.000  0.000  0.000  0.000  0.000  0.000  0.000  0.000  0.000  0.000  0.000  0.000  0.000  0.000  0.000
   52  0.000  0.000  0.000  0.000  0.000  0.002  0.002  0.000  0.001  0.000  0.000  0.000  0.000  0.000  0.000  0.000  0.005
   53  0.000  0.000  0.000  0.000  0.000  0.000  0.000  0.000  0.000  0.000  0.000  0.000  0.000  0.000  0.000  0.000  0.000
   54  0.000  0.000  0.000  0.000  0.000  0.000  0.000  0.000  0.000  0.000  0.000  0.000  0.000  0.000  0.000  0.000  0.000
   55  0.001  0.000  0.000  0.000  0.000  0.000  0.000  0.000  0.000  0.000  0.000  0.000  0.000  0.000  0.000  0.000  0.001
   56  0.000  0.000  0.000  0.000  0.000  0.000  0.000  0.000  0.000  0.000  0.000  0.000  0.000  0.000  0.000  0.000  0.000
tot    0.002  0.191  0.165  0.202  0.097  0.063  0.079  0.059  0.017  0.000  0.000  0.000  0.000  0.000  0.000  0.001  0.876
```

The filled states of r²SCAN+U, per eV and atom, summed from VASP's projections with a Gaussian of standard deviation 0.15 eV, and the two spectra in barns per eV and atom, are below. Rows with next to no filled states are left out.

| Binding energy (eV) | F s | F p | Ge s | Ge p | Ge d | Ru s | Ru p | Ru d | Ru f | Hg d | Pb s | Pb p | Pb d | At 1.5 keV | At 6 keV |
| --- | --- | --- | --- | --- | --- | --- | --- | --- | --- | --- | --- | --- | --- | --- | --- |
| -0.2 | 0.000 | 0.005 | 0.000 | 0.000 | 0.000 | 0.000 | 0.000 | 0.000 | 0.000 | 0.000 | 0.004 | 0.000 | 0.000 | 9.27 | 0.485 |
| 0.0 | 0.001 | 0.019 | 0.000 | 0.000 | 0.000 | 0.000 | 0.000 | 0.002 | 0.000 | 0.001 | 0.013 | 0.001 | 0.000 | 14.5 | 0.759 |
| 0.2 | 0.001 | 0.012 | 0.000 | 0.000 | 0.000 | 0.000 | 0.000 | 0.001 | 0.000 | 0.000 | 0.008 | 0.000 | 0.000 | 12.3 | 0.643 |
| 0.4 | 0.000 | 0.001 | 0.000 | 0.000 | 0.000 | 0.000 | 0.000 | 0.000 | 0.000 | 0.000 | 0.001 | 0.000 | 0.000 | 5.64 | 0.295 |
| 1.2 | 0.000 | 0.002 | 0.000 | 0.000 | 0.000 | 0.000 | 0.000 | 0.002 | 0.000 | 0.000 | 0.000 | 0.000 | 0.000 | 22.5 | 0.297 |
| 1.4 | 0.000 | 0.037 | 0.000 | 0.000 | 0.000 | 0.000 | 0.000 | 0.025 | 0.000 | 0.001 | 0.001 | 0.000 | 0.000 | 72.6 | 1.05 |
| 1.6 | 0.000 | 0.141 | 0.000 | 0.000 | 0.000 | 0.000 | 0.000 | 0.092 | 0.000 | 0.004 | 0.004 | 0.001 | 0.000 | 147 | 2.49 |
| 1.8 | 0.001 | 0.197 | 0.000 | 0.000 | 0.000 | 0.000 | 0.000 | 0.100 | 0.000 | 0.016 | 0.011 | 0.002 | 0.001 | 207 | 4.32 |
| 2.0 | 0.001 | 0.241 | 0.000 | 0.000 | 0.000 | 0.000 | 0.000 | 0.051 | 0.000 | 0.033 | 0.016 | 0.002 | 0.001 | 243 | 6.01 |
| 2.2 | 0.001 | 0.475 | 0.000 | 0.000 | 0.001 | 0.000 | 0.000 | 0.018 | 0.001 | 0.047 | 0.011 | 0.002 | 0.002 | 278 | 7.23 |
| 2.4 | 0.001 | 0.852 | 0.000 | 0.000 | 0.001 | 0.000 | 0.001 | 0.009 | 0.002 | 0.054 | 0.005 | 0.002 | 0.004 | 316 | 7.86 |
| 2.6 | 0.001 | 1.049 | 0.000 | 0.000 | 0.001 | 0.000 | 0.001 | 0.007 | 0.003 | 0.049 | 0.002 | 0.002 | 0.005 | 344 | 8 |
| 2.8 | 0.001 | 1.124 | 0.000 | 0.001 | 0.002 | 0.000 | 0.001 | 0.008 | 0.005 | 0.046 | 0.002 | 0.002 | 0.006 | 362 | 8.05 |
| 3.0 | 0.001 | 1.210 | 0.000 | 0.001 | 0.004 | 0.000 | 0.002 | 0.009 | 0.009 | 0.046 | 0.002 | 0.003 | 0.008 | 375 | 8.16 |
| 3.2 | 0.002 | 1.252 | 0.000 | 0.001 | 0.005 | 0.000 | 0.003 | 0.009 | 0.012 | 0.044 | 0.003 | 0.003 | 0.008 | 376 | 8.09 |
| 3.4 | 0.002 | 1.128 | 0.000 | 0.002 | 0.006 | 0.001 | 0.004 | 0.010 | 0.013 | 0.040 | 0.003 | 0.004 | 0.007 | 359 | 7.77 |
| 3.6 | 0.002 | 0.990 | 0.000 | 0.002 | 0.007 | 0.001 | 0.004 | 0.009 | 0.013 | 0.037 | 0.003 | 0.004 | 0.006 | 339 | 7.53 |
| 3.8 | 0.003 | 0.864 | 0.000 | 0.002 | 0.008 | 0.001 | 0.005 | 0.009 | 0.012 | 0.038 | 0.003 | 0.005 | 0.006 | 326 | 7.62 |
| 4.0 | 0.003 | 0.744 | 0.000 | 0.002 | 0.008 | 0.001 | 0.008 | 0.008 | 0.011 | 0.042 | 0.003 | 0.006 | 0.006 | 320 | 8.02 |
| 4.2 | 0.004 | 0.632 | 0.000 | 0.002 | 0.007 | 0.001 | 0.012 | 0.007 | 0.009 | 0.048 | 0.003 | 0.006 | 0.005 | 321 | 8.58 |
| 4.4 | 0.004 | 0.551 | 0.000 | 0.003 | 0.006 | 0.001 | 0.016 | 0.007 | 0.006 | 0.053 | 0.003 | 0.007 | 0.004 | 328 | 9.3 |
| 4.6 | 0.005 | 0.508 | 0.000 | 0.003 | 0.005 | 0.001 | 0.019 | 0.008 | 0.005 | 0.058 | 0.004 | 0.009 | 0.003 | 350 | 10.5 |
| 4.8 | 0.005 | 0.498 | 0.000 | 0.004 | 0.005 | 0.002 | 0.019 | 0.011 | 0.004 | 0.071 | 0.005 | 0.013 | 0.003 | 393 | 12.3 |
| 5.0 | 0.005 | 0.415 | 0.000 | 0.005 | 0.004 | 0.003 | 0.015 | 0.016 | 0.003 | 0.097 | 0.005 | 0.012 | 0.002 | 450 | 14.5 |
| 5.2 | 0.004 | 0.336 | 0.001 | 0.006 | 0.003 | 0.004 | 0.010 | 0.029 | 0.002 | 0.119 | 0.004 | 0.008 | 0.002 | 502 | 16.3 |
| 5.4 | 0.005 | 0.352 | 0.001 | 0.009 | 0.002 | 0.005 | 0.008 | 0.042 | 0.002 | 0.123 | 0.004 | 0.008 | 0.002 | 530 | 17.1 |
| 5.6 | 0.005 | 0.358 | 0.001 | 0.013 | 0.002 | 0.006 | 0.007 | 0.043 | 0.002 | 0.122 | 0.005 | 0.008 | 0.002 | 513 | 16.5 |
| 5.8 | 0.005 | 0.308 | 0.001 | 0.017 | 0.002 | 0.007 | 0.005 | 0.030 | 0.001 | 0.099 | 0.005 | 0.007 | 0.002 | 453 | 14.6 |
| 6.0 | 0.005 | 0.277 | 0.001 | 0.020 | 0.001 | 0.011 | 0.003 | 0.020 | 0.001 | 0.071 | 0.004 | 0.006 | 0.002 | 388 | 12.6 |
| 6.2 | 0.005 | 0.289 | 0.001 | 0.022 | 0.001 | 0.014 | 0.003 | 0.018 | 0.001 | 0.069 | 0.005 | 0.006 | 0.002 | 352 | 11.5 |
| 6.4 | 0.005 | 0.266 | 0.001 | 0.021 | 0.001 | 0.013 | 0.003 | 0.016 | 0.001 | 0.073 | 0.005 | 0.005 | 0.001 | 320 | 10.5 |
| 6.6 | 0.004 | 0.194 | 0.001 | 0.017 | 0.000 | 0.007 | 0.002 | 0.016 | 0.000 | 0.053 | 0.007 | 0.004 | 0.001 | 266 | 8.39 |
| 6.8 | 0.003 | 0.138 | 0.002 | 0.012 | 0.000 | 0.002 | 0.001 | 0.030 | 0.000 | 0.021 | 0.011 | 0.003 | 0.001 | 231 | 6.04 |
| 7.0 | 0.004 | 0.149 | 0.001 | 0.005 | 0.000 | 0.001 | 0.000 | 0.110 | 0.000 | 0.009 | 0.009 | 0.002 | 0.001 | 264 | 5 |
| 7.2 | 0.005 | 0.220 | 0.001 | 0.003 | 0.000 | 0.001 | 0.000 | 0.221 | 0.000 | 0.009 | 0.010 | 0.003 | 0.001 | 316 | 5.04 |
| 7.4 | 0.005 | 0.196 | 0.001 | 0.002 | 0.000 | 0.001 | 0.000 | 0.185 | 0.000 | 0.009 | 0.013 | 0.002 | 0.001 | 302 | 4.75 |
| 7.6 | 0.004 | 0.129 | 0.001 | 0.001 | 0.000 | 0.001 | 0.000 | 0.109 | 0.000 | 0.007 | 0.011 | 0.001 | 0.000 | 222 | 3.82 |
| 7.8 | 0.002 | 0.071 | 0.001 | 0.000 | 0.000 | 0.001 | 0.000 | 0.045 | 0.000 | 0.006 | 0.010 | 0.001 | 0.000 | 144 | 3.07 |
| 8.0 | 0.003 | 0.063 | 0.004 | 0.001 | 0.000 | 0.000 | 0.000 | 0.025 | 0.000 | 0.004 | 0.021 | 0.001 | 0.000 | 104 | 3.03 |
| 8.2 | 0.004 | 0.072 | 0.009 | 0.001 | 0.000 | 0.000 | 0.000 | 0.021 | 0.000 | 0.004 | 0.028 | 0.001 | 0.001 | 91 | 3.31 |
| 8.4 | 0.005 | 0.066 | 0.013 | 0.001 | 0.000 | 0.000 | 0.000 | 0.011 | 0.000 | 0.002 | 0.028 | 0.001 | 0.001 | 81 | 3.34 |
| 8.6 | 0.005 | 0.055 | 0.014 | 0.001 | 0.000 | 0.000 | 0.000 | 0.005 | 0.000 | 0.001 | 0.023 | 0.001 | 0.000 | 67.9 | 3.02 |
| 8.8 | 0.004 | 0.047 | 0.016 | 0.001 | 0.000 | 0.000 | 0.000 | 0.002 | 0.000 | 0.001 | 0.016 | 0.001 | 0.000 | 56.5 | 2.62 |
| 9.0 | 0.004 | 0.039 | 0.015 | 0.001 | 0.000 | 0.000 | 0.000 | 0.001 | 0.000 | 0.001 | 0.011 | 0.000 | 0.000 | 49.7 | 2.34 |
| 9.2 | 0.004 | 0.042 | 0.016 | 0.001 | 0.000 | 0.000 | 0.000 | 0.001 | 0.000 | 0.001 | 0.015 | 0.000 | 0.000 | 46.3 | 2.19 |
| 9.4 | 0.003 | 0.035 | 0.015 | 0.001 | 0.000 | 0.000 | 0.000 | 0.001 | 0.000 | 0.001 | 0.009 | 0.000 | 0.000 | 42.8 | 2 |
| 9.6 | 0.004 | 0.041 | 0.021 | 0.001 | 0.000 | 0.000 | 0.000 | 0.000 | 0.000 | 0.000 | 0.006 | 0.000 | 0.000 | 36 | 1.65 |
| 9.8 | 0.002 | 0.021 | 0.011 | 0.001 | 0.000 | 0.000 | 0.000 | 0.000 | 0.000 | 0.000 | 0.003 | 0.000 | 0.000 | 22.9 | 1.04 |
| 10.0 | 0.000 | 0.002 | 0.001 | 0.000 | 0.000 | 0.000 | 0.000 | 0.000 | 0.000 | 0.000 | 0.000 | 0.000 | 0.000 | 9.26 | 0.419 |
| 15.0 | 0.000 | 0.000 | 0.000 | 0.000 | 0.000 | 0.000 | 0.000 | 0.000 | 0.000 | 0.000 | 0.000 | 0.000 | 0.001 | 84.6 | 3.35 |
| 15.2 | 0.000 | 0.000 | 0.000 | 0.000 | 0.000 | 0.000 | 0.000 | 0.000 | 0.000 | 0.000 | 0.000 | 0.000 | 0.022 | 393 | 15.6 |
| 15.4 | 0.003 | 0.001 | 0.000 | 0.000 | 0.000 | 0.000 | 0.000 | 0.000 | 0.000 | 0.000 | 0.000 | 0.000 | 0.212 | 1080 | 43.1 |
| 15.6 | 0.005 | 0.003 | 0.000 | 0.000 | 0.000 | 0.000 | 0.000 | 0.000 | 0.000 | 0.000 | 0.000 | 0.000 | 0.642 | 1800 | 71.5 |
| 15.8 | 0.005 | 0.003 | 0.000 | 0.000 | 0.000 | 0.000 | 0.000 | 0.000 | 0.000 | 0.000 | 0.000 | 0.000 | 0.603 | 1870 | 74.2 |
| 16.0 | 0.006 | 0.003 | 0.000 | 0.000 | 0.000 | 0.000 | 0.000 | 0.000 | 0.000 | 0.000 | 0.000 | 0.000 | 0.270 | 1430 | 56.8 |
| 16.2 | 0.008 | 0.004 | 0.000 | 0.000 | 0.000 | 0.000 | 0.000 | 0.000 | 0.000 | 0.000 | 0.000 | 0.000 | 0.206 | 1250 | 49.4 |
| 16.4 | 0.010 | 0.006 | 0.000 | 0.000 | 0.000 | 0.000 | 0.000 | 0.000 | 0.000 | 0.000 | 0.000 | 0.000 | 0.441 | 1460 | 57.7 |
| 16.6 | 0.008 | 0.006 | 0.000 | 0.000 | 0.000 | 0.000 | 0.000 | 0.000 | 0.000 | 0.000 | 0.000 | 0.000 | 0.453 | 1550 | 61.4 |
| 16.8 | 0.004 | 0.004 | 0.000 | 0.000 | 0.000 | 0.000 | 0.000 | 0.000 | 0.000 | 0.000 | 0.000 | 0.000 | 0.386 | 1240 | 49.1 |
| 17.0 | 0.001 | 0.001 | 0.000 | 0.000 | 0.000 | 0.000 | 0.000 | 0.000 | 0.000 | 0.000 | 0.000 | 0.000 | 0.133 | 684 | 27.2 |
| 17.2 | 0.000 | 0.000 | 0.000 | 0.000 | 0.000 | 0.000 | 0.000 | 0.000 | 0.000 | 0.000 | 0.000 | 0.000 | 0.009 | 237 | 9.4 |
| 21.8 | 0.001 | 0.000 | 0.000 | 0.000 | 0.000 | 0.000 | 0.000 | 0.000 | 0.000 | 0.000 | 0.000 | 0.000 | 0.000 | 21.1 | 0.337 |
| 22.0 | 0.015 | 0.000 | 0.000 | 0.000 | 0.006 | 0.000 | 0.000 | 0.000 | 0.000 | 0.000 | 0.000 | 0.000 | 0.000 | 75 | 1.21 |
| 22.2 | 0.078 | 0.000 | 0.000 | 0.000 | 0.032 | 0.000 | 0.000 | 0.000 | 0.000 | 0.000 | 0.000 | 0.000 | 0.000 | 163 | 2.63 |
| 22.4 | 0.117 | 0.000 | 0.000 | 0.001 | 0.046 | 0.000 | 0.000 | 0.000 | 0.000 | 0.000 | 0.000 | 0.000 | 0.000 | 243 | 4 |
| 22.6 | 0.124 | 0.000 | 0.000 | 0.001 | 0.050 | 0.000 | 0.000 | 0.000 | 0.000 | 0.000 | 0.000 | 0.000 | 0.001 | 307 | 5.26 |
| 22.8 | 0.160 | 0.000 | 0.000 | 0.000 | 0.046 | 0.000 | 0.000 | 0.000 | 0.000 | 0.000 | 0.000 | 0.001 | 0.002 | 402 | 7.49 |
| 23.0 | 0.278 | 0.001 | 0.000 | 0.001 | 0.036 | 0.000 | 0.001 | 0.000 | 0.000 | 0.000 | 0.001 | 0.001 | 0.005 | 580 | 11.6 |
| 23.2 | 0.468 | 0.001 | 0.001 | 0.003 | 0.044 | 0.000 | 0.004 | 0.000 | 0.002 | 0.000 | 0.001 | 0.003 | 0.008 | 819 | 17 |
| 23.4 | 0.621 | 0.002 | 0.000 | 0.004 | 0.039 | 0.000 | 0.009 | 0.001 | 0.005 | 0.000 | 0.002 | 0.004 | 0.008 | 1030 | 21.8 |
| 23.6 | 0.725 | 0.003 | 0.000 | 0.006 | 0.029 | 0.001 | 0.013 | 0.005 | 0.007 | 0.000 | 0.002 | 0.004 | 0.006 | 1160 | 24.7 |
| 23.8 | 0.697 | 0.003 | 0.000 | 0.004 | 0.009 | 0.002 | 0.013 | 0.012 | 0.007 | 0.000 | 0.002 | 0.002 | 0.008 | 1200 | 26 |
| 24.0 | 0.756 | 0.004 | 0.001 | 0.005 | 0.007 | 0.004 | 0.009 | 0.020 | 0.005 | 0.000 | 0.003 | 0.001 | 0.013 | 1200 | 26.1 |
| 24.2 | 0.716 | 0.004 | 0.002 | 0.005 | 0.010 | 0.005 | 0.007 | 0.020 | 0.004 | 0.000 | 0.002 | 0.001 | 0.008 | 1110 | 23.5 |
| 24.4 | 0.465 | 0.002 | 0.002 | 0.003 | 0.026 | 0.005 | 0.004 | 0.014 | 0.002 | 0.000 | 0.001 | 0.000 | 0.002 | 968 | 18.8 |
| 24.6 | 0.337 | 0.002 | 0.005 | 0.001 | 0.173 | 0.007 | 0.001 | 0.009 | 0.001 | 0.000 | 0.001 | 0.000 | 0.001 | 929 | 14.8 |
| 24.8 | 0.265 | 0.002 | 0.008 | 0.001 | 0.345 | 0.005 | 0.000 | 0.004 | 0.000 | 0.000 | 0.001 | 0.000 | 0.001 | 933 | 11.8 |
| 25.0 | 0.115 | 0.001 | 0.005 | 0.001 | 0.352 | 0.001 | 0.000 | 0.001 | 0.000 | 0.000 | 0.000 | 0.000 | 0.000 | 835 | 8.69 |
| 25.2 | 0.073 | 0.001 | 0.005 | 0.000 | 0.286 | 0.000 | 0.000 | 0.000 | 0.000 | 0.000 | 0.000 | 0.000 | 0.000 | 662 | 6.04 |
| 25.4 | 0.055 | 0.001 | 0.004 | 0.000 | 0.198 | 0.000 | 0.000 | 0.000 | 0.000 | 0.000 | 0.000 | 0.000 | 0.000 | 495 | 4.3 |
| 25.6 | 0.034 | 0.001 | 0.001 | 0.000 | 0.125 | 0.000 | 0.000 | 0.000 | 0.000 | 0.000 | 0.000 | 0.000 | 0.000 | 419 | 3.59 |
| 25.8 | 0.061 | 0.002 | 0.000 | 0.000 | 0.194 | 0.000 | 0.000 | 0.000 | 0.000 | 0.000 | 0.000 | 0.000 | 0.000 | 465 | 4 |
| 26.0 | 0.084 | 0.004 | 0.000 | 0.001 | 0.261 | 0.000 | 0.000 | 0.000 | 0.000 | 0.000 | 0.000 | 0.000 | 0.000 | 524 | 4.54 |
| 26.2 | 0.077 | 0.003 | 0.000 | 0.002 | 0.237 | 0.000 | 0.000 | 0.000 | 0.000 | 0.000 | 0.000 | 0.000 | 0.000 | 457 | 3.98 |
| 26.4 | 0.031 | 0.001 | 0.000 | 0.000 | 0.096 | 0.000 | 0.000 | 0.000 | 0.000 | 0.000 | 0.000 | 0.000 | 0.000 | 274 | 2.38 |
| 26.6 | 0.004 | 0.000 | 0.000 | 0.000 | 0.014 | 0.000 | 0.000 | 0.000 | 0.000 | 0.000 | 0.000 | 0.000 | 0.000 | 105 | 0.92 |
| 26.8 | 0.000 | 0.000 | 0.000 | 0.000 | 0.000 | 0.000 | 0.000 | 0.000 | 0.000 | 0.000 | 0.000 | 0.000 | 0.000 | 25.1 | 0.219 |

The peaks at 1.5 keV are below. A peak's place in LAK is the energy that has the same share of the electrons above it.

| Phase | Binding energy (eV) | In LAK (eV) | Height (b/eV per atom) | Made of |
| --- | --- | --- | --- | --- |
| F2-1 | 3.1 ± <0.1 | 3.1 | 378 | F p 47%, Hg d 37% |
| F2-1 | 5.4 ± <0.1 | 5.4 | 530 | Hg d 70% |
| F2-1 | 7.3 ± 0.1 | 7.4 | 320 | Ru d 74% |
| F2-1 | 15.7 ± 0.1 | 15.8 | 1940 | Pb d 100% |
| F2-1 | 16.6 ± 0.2 | 16.8 | 1550 | Pb d 99% |
| F2-1 | 23.9 ± 0.6 | 24.5 | 1210 | F s 92% |
| F2-1 | 26.0 ± 0.3 | 26.3 | 524 | Ge d 79%, F s 21% |

### PbF4, a competing phase

In r²SCAN, on a 7×7×7 mesh, the highest filled level is at -2.5518 eV. The settings and the last cycles are below, and then, as a sample of VASP's projections, those of the highest filled band at the first k-point. The atoms are 4 F, 1 Pb, in that order.

```
ENCUT = 500
ISMEAR = 0
SIGMA = 0.03
METAGGA = R2SCAN
LORBIT = 1
RWIGS = 0.85 1.45

       N       E                     dE             d eps       ncg     rms          rms(c)
DAV:   7    -0.786096312104E+02   -0.84725E-05   -0.91481E-07  1758   0.243E-02    0.199E-03
DAV:   8    -0.786096319785E+02   -0.76811E-06   -0.44470E-07  1776   0.147E-02
   1 F= -.78609632E+02 E0= -.78609632E+02  d E =-.275693-125

band    22 # energy   -2.70609995 # occ.  2.00000000
ion      s     py     pz     px    dxy    dyz    dz2    dxz  x2-y2  fy3x2   fxyz   fyz2    fz3   fxz2   fzx2    fx3    tot
    1  0.000  0.175  0.000  0.175  0.000  0.000  0.000  0.000  0.000  0.000  0.000  0.000  0.000  0.000  0.000  0.000  0.351
    2  0.000  0.033  0.000  0.016  0.000  0.000  0.000  0.000  0.000  0.000  0.000  0.000  0.000  0.000  0.000  0.000  0.049
    3  0.000  0.016  0.000  0.033  0.000  0.000  0.000  0.000  0.000  0.000  0.000  0.000  0.000  0.000  0.000  0.000  0.049
    4  0.000  0.175  0.000  0.175  0.000  0.000  0.000  0.000  0.000  0.000  0.000  0.000  0.000  0.000  0.000  0.000  0.351
    5  0.000  0.001  0.000  0.001  0.000  0.000  0.000  0.000  0.000  0.001  0.000  0.007  0.000  0.007  0.000  0.001  0.019
tot    0.000  0.401  0.000  0.401  0.000  0.000  0.000  0.000  0.000  0.001  0.000  0.007  0.000  0.007  0.000  0.001  0.819
```

In LAK, on a 7×7×7 mesh, the highest filled level is at -2.5029 eV. The settings and the last cycles are below, and then, as a sample of VASP's projections, those of the highest filled band at the first k-point. The atoms are 4 F, 1 Pb, in that order.

```
ENCUT = 500
ISMEAR = 0
SIGMA = 0.03
METAGGA = LAK
LORBIT = 1
RWIGS = 0.85 1.45

       N       E                     dE             d eps       ncg     rms          rms(c)
DAV:   7     0.383070245049E+02    0.20939E-04   -0.32728E-06  1840   0.364E-02    0.317E-03
DAV:   8     0.383070212521E+02   -0.32528E-05   -0.10534E-06  1794   0.240E-02
   1 F= 0.38307021E+02 E0= 0.38307021E+02  d E =-.833254E-68

band    22 # energy   -2.65246146 # occ.  2.00000000
ion      s     py     pz     px    dxy    dyz    dz2    dxz  x2-y2  fy3x2   fxyz   fyz2    fz3   fxz2   fzx2    fx3    tot
    1  0.000  0.176  0.000  0.176  0.000  0.000  0.000  0.000  0.000  0.000  0.000  0.000  0.000  0.000  0.000  0.000  0.351
    2  0.000  0.033  0.000  0.016  0.000  0.000  0.000  0.000  0.000  0.000  0.000  0.000  0.000  0.000  0.000  0.000  0.049
    3  0.000  0.016  0.000  0.033  0.000  0.000  0.000  0.000  0.000  0.000  0.000  0.000  0.000  0.000  0.000  0.000  0.049
    4  0.000  0.176  0.000  0.176  0.000  0.000  0.000  0.000  0.000  0.000  0.000  0.000  0.000  0.000  0.000  0.000  0.351
    5  0.000  0.001  0.000  0.001  0.000  0.000  0.000  0.000  0.000  0.001  0.000  0.007  0.000  0.007  0.000  0.001  0.018
tot    0.000  0.401  0.000  0.401  0.000  0.000  0.000  0.000  0.000  0.001  0.000  0.007  0.000  0.007  0.000  0.001  0.818
```

The filled states of r²SCAN, per eV and atom, summed from VASP's projections with a Gaussian of standard deviation 0.15 eV, and the two spectra in barns per eV and atom, are below. Rows with next to no filled states are left out.

| Binding energy (eV) | F s | F p | Pb s | Pb p | Pb d | Pb f | At 1.5 keV | At 6 keV |
| --- | --- | --- | --- | --- | --- | --- | --- | --- |
| -0.4 | 0.000 | 0.005 | 0.000 | 0.000 | 0.000 | 0.000 | 24.4 | 0.416 |
| -0.2 | 0.000 | 0.152 | 0.000 | 0.000 | 0.002 | 0.001 | 98.6 | 1.75 |
| 0.0 | 0.000 | 1.018 | 0.001 | 0.001 | 0.019 | 0.005 | 242 | 4.52 |
| 0.2 | 0.001 | 1.952 | 0.004 | 0.003 | 0.047 | 0.012 | 380 | 7.39 |
| 0.4 | 0.001 | 1.798 | 0.005 | 0.004 | 0.049 | 0.016 | 420 | 8.26 |
| 0.6 | 0.002 | 1.604 | 0.005 | 0.006 | 0.031 | 0.018 | 375 | 7.21 |
| 0.8 | 0.002 | 1.294 | 0.004 | 0.008 | 0.022 | 0.016 | 322 | 6.19 |
| 1.0 | 0.003 | 1.139 | 0.006 | 0.011 | 0.024 | 0.014 | 305 | 6.23 |
| 1.2 | 0.004 | 1.255 | 0.007 | 0.015 | 0.033 | 0.016 | 313 | 6.72 |
| 1.4 | 0.003 | 1.247 | 0.004 | 0.012 | 0.030 | 0.017 | 305 | 6.72 |
| 1.6 | 0.004 | 0.999 | 0.003 | 0.013 | 0.027 | 0.011 | 273 | 6.39 |
| 1.8 | 0.004 | 0.713 | 0.005 | 0.019 | 0.025 | 0.006 | 230 | 6.15 |
| 2.0 | 0.005 | 0.409 | 0.009 | 0.028 | 0.020 | 0.003 | 191 | 6.01 |
| 2.2 | 0.006 | 0.330 | 0.010 | 0.041 | 0.013 | 0.004 | 168 | 5.99 |
| 2.4 | 0.007 | 0.414 | 0.008 | 0.059 | 0.009 | 0.007 | 163 | 6.07 |
| 2.6 | 0.008 | 0.482 | 0.005 | 0.071 | 0.006 | 0.008 | 157 | 5.93 |
| 2.8 | 0.006 | 0.333 | 0.007 | 0.051 | 0.006 | 0.005 | 141 | 5.45 |
| 3.0 | 0.003 | 0.255 | 0.009 | 0.042 | 0.011 | 0.003 | 121 | 4.83 |
| 3.2 | 0.002 | 0.196 | 0.005 | 0.033 | 0.010 | 0.003 | 95.5 | 3.88 |
| 3.4 | 0.001 | 0.096 | 0.004 | 0.017 | 0.004 | 0.001 | 67.2 | 2.8 |
| 3.6 | 0.001 | 0.086 | 0.005 | 0.017 | 0.002 | 0.002 | 53.7 | 2.34 |
| 3.8 | 0.001 | 0.174 | 0.005 | 0.037 | 0.001 | 0.004 | 51.1 | 2.27 |
| 4.0 | 0.000 | 0.129 | 0.002 | 0.028 | 0.000 | 0.003 | 39.5 | 1.76 |
| 4.2 | 0.000 | 0.024 | 0.000 | 0.005 | 0.000 | 0.001 | 21.2 | 0.97 |
| 4.4 | 0.000 | 0.004 | 0.002 | 0.001 | 0.000 | 0.000 | 14.1 | 0.726 |
| 4.6 | 0.002 | 0.022 | 0.014 | 0.003 | 0.001 | 0.000 | 20 | 1.12 |
| 4.8 | 0.003 | 0.034 | 0.021 | 0.004 | 0.001 | 0.001 | 27.5 | 1.56 |
| 5.0 | 0.001 | 0.019 | 0.013 | 0.002 | 0.001 | 0.000 | 36.7 | 2.09 |
| 5.2 | 0.004 | 0.050 | 0.038 | 0.005 | 0.001 | 0.001 | 56.1 | 3.22 |
| 5.4 | 0.007 | 0.073 | 0.060 | 0.005 | 0.003 | 0.001 | 76.7 | 4.41 |
| 5.6 | 0.006 | 0.060 | 0.057 | 0.002 | 0.004 | 0.000 | 89.1 | 5.15 |
| 5.8 | 0.007 | 0.083 | 0.073 | 0.005 | 0.003 | 0.001 | 97.7 | 5.72 |
| 6.0 | 0.008 | 0.093 | 0.083 | 0.006 | 0.002 | 0.001 | 99.4 | 5.88 |
| 6.2 | 0.007 | 0.074 | 0.070 | 0.004 | 0.002 | 0.001 | 88.4 | 5.28 |
| 6.4 | 0.004 | 0.050 | 0.047 | 0.002 | 0.001 | 0.000 | 75.8 | 4.58 |
| 6.6 | 0.005 | 0.062 | 0.061 | 0.002 | 0.001 | 0.000 | 74.1 | 4.53 |
| 6.8 | 0.006 | 0.071 | 0.073 | 0.002 | 0.001 | 0.000 | 71.7 | 4.41 |
| 7.0 | 0.004 | 0.046 | 0.048 | 0.001 | 0.001 | 0.000 | 55.3 | 3.4 |
| 7.2 | 0.002 | 0.021 | 0.023 | 0.000 | 0.000 | 0.000 | 31 | 1.91 |
| 7.4 | 0.000 | 0.002 | 0.003 | 0.000 | 0.000 | 0.000 | 11.7 | 0.72 |
| 13.0 | 0.000 | 0.000 | 0.000 | 0.000 | 0.004 | 0.000 | 240 | 9.36 |
| 13.2 | 0.009 | 0.002 | 0.000 | 0.000 | 0.095 | 0.000 | 863 | 33.7 |
| 13.4 | 0.050 | 0.013 | 0.000 | 0.000 | 0.517 | 0.000 | 1940 | 75.8 |
| 13.6 | 0.072 | 0.022 | 0.001 | 0.001 | 0.792 | 0.000 | 3300 | 130 |
| 13.8 | 0.046 | 0.021 | 0.002 | 0.001 | 0.904 | 0.000 | 5510 | 218 |
| 14.0 | 0.026 | 0.026 | 0.002 | 0.001 | 2.680 | 0.000 | 8220 | 326 |
| 14.2 | 0.014 | 0.028 | 0.002 | 0.001 | 3.085 | 0.000 | 8350 | 331 |
| 14.4 | 0.008 | 0.020 | 0.002 | 0.000 | 0.979 | 0.000 | 5200 | 207 |
| 14.6 | 0.002 | 0.008 | 0.000 | 0.000 | 0.212 | 0.000 | 2040 | 80.8 |
| 14.8 | 0.000 | 0.002 | 0.000 | 0.000 | 0.036 | 0.000 | 548 | 21.7 |
| 15.0 | 0.000 | 0.000 | 0.000 | 0.000 | 0.002 | 0.000 | 109 | 4.3 |
| 20.4 | 0.002 | 0.000 | 0.000 | 0.000 | 0.000 | 0.000 | 98.2 | 2.18 |
| 20.6 | 0.089 | 0.001 | 0.000 | 0.003 | 0.000 | 0.001 | 361 | 8.06 |
| 20.8 | 0.601 | 0.004 | 0.000 | 0.021 | 0.000 | 0.009 | 765 | 17.2 |
| 21.0 | 0.774 | 0.005 | 0.001 | 0.026 | 0.002 | 0.012 | 1090 | 25.2 |
| 21.2 | 0.487 | 0.004 | 0.005 | 0.008 | 0.031 | 0.004 | 1480 | 35.6 |
| 21.4 | 1.308 | 0.009 | 0.017 | 0.011 | 0.110 | 0.004 | 2070 | 50.8 |
| 21.6 | 1.650 | 0.006 | 0.019 | 0.016 | 0.100 | 0.006 | 2280 | 55.4 |
| 21.8 | 1.043 | 0.001 | 0.021 | 0.007 | 0.045 | 0.003 | 1710 | 41.1 |
| 22.0 | 0.337 | 0.000 | 0.011 | 0.001 | 0.011 | 0.001 | 863 | 20.6 |
| 22.2 | 0.037 | 0.000 | 0.002 | 0.000 | 0.001 | 0.000 | 286 | 6.77 |
| 22.4 | 0.001 | 0.000 | 0.000 | 0.000 | 0.000 | 0.000 | 59.7 | 1.41 |

The peaks at 1.5 keV are below. A peak's place in LAK is the energy that has the same share of the electrons above it.

| Phase | Binding energy (eV) | In LAK (eV) | Height (b/eV per atom) | Made of |
| --- | --- | --- | --- | --- |
| PbF4 | 0.4 ± <0.1 | 0.4 | 420 | F p 60%, Pb d 37% |
| PbF4 | 5.9 ± 0.1 | 5.8 | 100 | Pb s 63%, F p 12%, F s 11% |
| PbF4 | 14.1 ± 0.1 | 14.2 | 8780 | Pb d 100% |
| PbF4 | 21.6 ± 0.6 | 22.2 | 2280 | F s 85%, Pb d 13% |

### GePbF6, a competing phase

In r²SCAN, on a 6×6×6 mesh, the highest filled level is at -0.5909 eV. The settings and the last cycles are below, and then, as a sample of VASP's projections, those of the highest filled band at the first k-point. The atoms are 6 F, 1 Ge, 1 Pb, in that order.

```
ENCUT = 500
ISMEAR = 0
SIGMA = 0.03
METAGGA = R2SCAN
LORBIT = 1
RWIGS = 0.85 1.2 1.45

       N       E                     dE             d eps       ncg     rms          rms(c)
DAV:   7    -0.109993032047E+03   -0.97916E-05   -0.14234E-05  2764   0.483E-02    0.952E-03
DAV:   8    -0.109993034448E+03   -0.24015E-05   -0.37347E-06  2236   0.389E-02
   1 F= -.10999303E+03 E0= -.10999303E+03  d E =-.348313E-42

band    36 # energy   -0.93231693 # occ.  2.00000000
ion      s     py     pz     px    dxy    dyz    dz2    dxz  x2-y2  fy3x2   fxyz   fyz2    fz3   fxz2   fzx2    fx3    tot
    1  0.000  0.004  0.000  0.131  0.000  0.000  0.000  0.000  0.000  0.000  0.000  0.000  0.000  0.000  0.000  0.000  0.135
    2  0.000  0.080  0.000  0.054  0.000  0.000  0.000  0.000  0.000  0.000  0.000  0.000  0.000  0.000  0.000  0.000  0.135
    3  0.000  0.118  0.000  0.017  0.000  0.000  0.000  0.000  0.000  0.000  0.000  0.000  0.000  0.000  0.000  0.000  0.135
    4  0.000  0.080  0.000  0.054  0.000  0.000  0.000  0.000  0.000  0.000  0.000  0.000  0.000  0.000  0.000  0.000  0.135
    5  0.000  0.004  0.000  0.131  0.000  0.000  0.000  0.000  0.000  0.000  0.000  0.000  0.000  0.000  0.000  0.000  0.135
    6  0.000  0.118  0.000  0.017  0.000  0.000  0.000  0.000  0.000  0.000  0.000  0.000  0.000  0.000  0.000  0.000  0.135
    7  0.000  0.000  0.000  0.000  0.000  0.000  0.000  0.000  0.000  0.000  0.000  0.000  0.000  0.000  0.000  0.000  0.000
    8  0.018  0.000  0.000  0.000  0.000  0.000  0.000  0.000  0.000  0.000  0.000  0.000  0.000  0.000  0.000  0.000  0.018
tot    0.019  0.404  0.001  0.404  0.000  0.000  0.000  0.000  0.000  0.000  0.000  0.000  0.000  0.000  0.000  0.000  0.829
```

In LAK, on a 6×6×6 mesh, the highest filled level is at -0.5056 eV. The settings and the last cycles are below, and then, as a sample of VASP's projections, those of the highest filled band at the first k-point. The atoms are 6 F, 1 Ge, 1 Pb, in that order.

```
ENCUT = 500
ISMEAR = 0
SIGMA = 0.03
METAGGA = LAK
LORBIT = 1
RWIGS = 0.85 1.2 1.45

       N       E                     dE             d eps       ncg     rms          rms(c)
DAV:   8     0.359735305944E+02   -0.32859E-04   -0.48294E-05  4604   0.768E-02    0.422E-02
DAV:   9     0.359735253455E+02   -0.52489E-05   -0.33970E-06  2224   0.294E-02
   1 F= 0.35973525E+02 E0= 0.35973525E+02  d E =-.734805E-48

band    36 # energy   -0.86943668 # occ.  2.00000000
ion      s     py     pz     px    dxy    dyz    dz2    dxz  x2-y2  fy3x2   fxyz   fyz2    fz3   fxz2   fzx2    fx3    tot
    1  0.000  0.004  0.000  0.131  0.000  0.000  0.000  0.000  0.000  0.000  0.000  0.000  0.000  0.000  0.000  0.000  0.135
    2  0.000  0.080  0.000  0.054  0.000  0.000  0.000  0.000  0.000  0.000  0.000  0.000  0.000  0.000  0.000  0.000  0.135
    3  0.000  0.118  0.000  0.017  0.000  0.000  0.000  0.000  0.000  0.000  0.000  0.000  0.000  0.000  0.000  0.000  0.135
    4  0.000  0.080  0.000  0.054  0.000  0.000  0.000  0.000  0.000  0.000  0.000  0.000  0.000  0.000  0.000  0.000  0.135
    5  0.000  0.004  0.000  0.131  0.000  0.000  0.000  0.000  0.000  0.000  0.000  0.000  0.000  0.000  0.000  0.000  0.135
    6  0.000  0.118  0.000  0.017  0.000  0.000  0.000  0.000  0.000  0.000  0.000  0.000  0.000  0.000  0.000  0.000  0.135
    7  0.000  0.000  0.000  0.000  0.000  0.000  0.000  0.000  0.000  0.000  0.000  0.000  0.000  0.000  0.000  0.000  0.000
    8  0.018  0.000  0.000  0.000  0.000  0.000  0.000  0.000  0.000  0.000  0.000  0.000  0.000  0.000  0.000  0.000  0.019
tot    0.019  0.403  0.001  0.403  0.000  0.000  0.000  0.000  0.000  0.000  0.000  0.000  0.000  0.000  0.000  0.000  0.828
```

The filled states of r²SCAN, per eV and atom, summed from VASP's projections with a Gaussian of standard deviation 0.15 eV, and the two spectra in barns per eV and atom, are below. Rows with next to no filled states are left out.

| Binding energy (eV) | F s | F p | Ge s | Ge p | Ge d | Ge f | Pb s | Pb p | Pb d | At 1.5 keV | At 6 keV |
| --- | --- | --- | --- | --- | --- | --- | --- | --- | --- | --- | --- |
| -0.4 | 0.000 | 0.001 | 0.000 | 0.000 | 0.000 | 0.000 | 0.000 | 0.000 | 0.000 | 8.94 | 0.492 |
| -0.2 | 0.000 | 0.022 | 0.000 | 0.000 | 0.000 | 0.000 | 0.010 | 0.000 | 0.000 | 34.9 | 1.88 |
| 0.0 | 0.000 | 0.151 | 0.000 | 0.000 | 0.001 | 0.001 | 0.063 | 0.000 | 0.000 | 81.8 | 4.28 |
| 0.2 | 0.001 | 0.343 | 0.000 | 0.001 | 0.002 | 0.002 | 0.122 | 0.000 | 0.000 | 123 | 5.83 |
| 0.4 | 0.001 | 0.361 | 0.000 | 0.001 | 0.001 | 0.002 | 0.071 | 0.000 | 0.000 | 141 | 5.11 |
| 0.6 | 0.001 | 0.814 | 0.000 | 0.001 | 0.002 | 0.003 | 0.022 | 0.001 | 0.001 | 163 | 3.61 |
| 0.8 | 0.001 | 1.224 | 0.000 | 0.001 | 0.003 | 0.006 | 0.024 | 0.002 | 0.001 | 192 | 2.91 |
| 1.0 | 0.001 | 1.117 | 0.000 | 0.001 | 0.005 | 0.006 | 0.019 | 0.002 | 0.002 | 212 | 2.71 |
| 1.2 | 0.002 | 1.255 | 0.000 | 0.002 | 0.009 | 0.008 | 0.011 | 0.003 | 0.002 | 227 | 2.56 |
| 1.4 | 0.002 | 1.275 | 0.000 | 0.003 | 0.015 | 0.009 | 0.006 | 0.003 | 0.003 | 241 | 2.48 |
| 1.6 | 0.002 | 1.257 | 0.000 | 0.004 | 0.023 | 0.009 | 0.004 | 0.004 | 0.004 | 244 | 2.47 |
| 1.8 | 0.002 | 1.038 | 0.000 | 0.004 | 0.028 | 0.006 | 0.004 | 0.004 | 0.004 | 228 | 2.47 |
| 2.0 | 0.002 | 0.766 | 0.000 | 0.004 | 0.025 | 0.004 | 0.006 | 0.005 | 0.004 | 201 | 2.45 |
| 2.2 | 0.002 | 0.682 | 0.001 | 0.005 | 0.020 | 0.004 | 0.007 | 0.008 | 0.003 | 178 | 2.47 |
| 2.4 | 0.003 | 0.654 | 0.001 | 0.005 | 0.016 | 0.004 | 0.010 | 0.011 | 0.002 | 159 | 2.44 |
| 2.6 | 0.003 | 0.530 | 0.001 | 0.004 | 0.013 | 0.003 | 0.009 | 0.010 | 0.002 | 140 | 2.25 |
| 2.8 | 0.002 | 0.475 | 0.001 | 0.003 | 0.012 | 0.002 | 0.006 | 0.009 | 0.001 | 125 | 1.98 |
| 3.0 | 0.002 | 0.495 | 0.001 | 0.003 | 0.013 | 0.001 | 0.004 | 0.009 | 0.002 | 109 | 1.74 |
| 3.2 | 0.001 | 0.328 | 0.000 | 0.003 | 0.008 | 0.001 | 0.004 | 0.007 | 0.001 | 88.5 | 1.62 |
| 3.4 | 0.002 | 0.138 | 0.001 | 0.006 | 0.003 | 0.000 | 0.010 | 0.003 | 0.001 | 80.4 | 1.99 |
| 3.6 | 0.006 | 0.192 | 0.001 | 0.023 | 0.002 | 0.001 | 0.027 | 0.002 | 0.001 | 105 | 2.94 |
| 3.8 | 0.012 | 0.367 | 0.001 | 0.053 | 0.002 | 0.001 | 0.031 | 0.003 | 0.001 | 145 | 3.8 |
| 4.0 | 0.012 | 0.445 | 0.001 | 0.069 | 0.002 | 0.002 | 0.018 | 0.003 | 0.002 | 172 | 4.03 |
| 4.2 | 0.011 | 0.456 | 0.000 | 0.075 | 0.001 | 0.002 | 0.009 | 0.005 | 0.002 | 178 | 3.9 |
| 4.4 | 0.011 | 0.470 | 0.001 | 0.079 | 0.001 | 0.002 | 0.012 | 0.005 | 0.002 | 161 | 3.57 |
| 4.6 | 0.007 | 0.277 | 0.001 | 0.047 | 0.000 | 0.001 | 0.012 | 0.004 | 0.001 | 117 | 2.86 |
| 4.8 | 0.002 | 0.078 | 0.001 | 0.012 | 0.000 | 0.000 | 0.012 | 0.001 | 0.000 | 70.9 | 2.31 |
| 5.0 | 0.002 | 0.037 | 0.002 | 0.004 | 0.000 | 0.000 | 0.027 | 0.000 | 0.000 | 55.6 | 2.75 |
| 5.2 | 0.002 | 0.054 | 0.003 | 0.005 | 0.001 | 0.000 | 0.054 | 0.000 | 0.000 | 68.3 | 4.06 |
| 5.4 | 0.002 | 0.073 | 0.002 | 0.006 | 0.001 | 0.001 | 0.084 | 0.000 | 0.000 | 85.4 | 5.29 |
| 5.6 | 0.002 | 0.075 | 0.001 | 0.006 | 0.001 | 0.000 | 0.089 | 0.000 | 0.000 | 86.6 | 5.41 |
| 5.8 | 0.001 | 0.055 | 0.001 | 0.004 | 0.001 | 0.000 | 0.061 | 0.000 | 0.000 | 69.4 | 4.33 |
| 6.0 | 0.001 | 0.035 | 0.000 | 0.003 | 0.000 | 0.000 | 0.036 | 0.000 | 0.000 | 45.6 | 2.82 |
| 6.2 | 0.000 | 0.018 | 0.000 | 0.002 | 0.000 | 0.000 | 0.018 | 0.000 | 0.000 | 27.2 | 1.62 |
| 6.4 | 0.000 | 0.005 | 0.001 | 0.001 | 0.000 | 0.000 | 0.005 | 0.000 | 0.000 | 27 | 1.35 |
| 6.6 | 0.004 | 0.023 | 0.014 | 0.000 | 0.000 | 0.000 | 0.001 | 0.000 | 0.000 | 64 | 2.8 |
| 6.8 | 0.020 | 0.136 | 0.084 | 0.000 | 0.000 | 0.000 | 0.003 | 0.001 | 0.001 | 129 | 5.59 |
| 7.0 | 0.029 | 0.210 | 0.128 | 0.000 | 0.000 | 0.000 | 0.007 | 0.001 | 0.001 | 162 | 7.04 |
| 7.2 | 0.014 | 0.116 | 0.070 | 0.000 | 0.000 | 0.000 | 0.008 | 0.001 | 0.001 | 127 | 5.62 |
| 7.4 | 0.004 | 0.045 | 0.027 | 0.000 | 0.000 | 0.000 | 0.006 | 0.000 | 0.000 | 68.1 | 3.08 |
| 7.6 | 0.001 | 0.013 | 0.008 | 0.000 | 0.000 | 0.000 | 0.002 | 0.000 | 0.000 | 26.9 | 1.25 |
| 7.8 | 0.000 | 0.001 | 0.001 | 0.000 | 0.000 | 0.000 | 0.000 | 0.000 | 0.000 | 7.88 | 0.373 |
| 13.6 | 0.000 | 0.000 | 0.000 | 0.000 | 0.000 | 0.000 | 0.000 | 0.000 | 0.011 | 982 | 39 |
| 13.8 | 0.001 | 0.000 | 0.000 | 0.000 | 0.000 | 0.000 | 0.000 | 0.000 | 0.383 | 3460 | 138 |
| 14.0 | 0.003 | 0.003 | 0.000 | 0.000 | 0.000 | 0.000 | 0.000 | 0.000 | 2.413 | 6620 | 263 |
| 14.2 | 0.004 | 0.003 | 0.000 | 0.000 | 0.000 | 0.000 | 0.000 | 0.000 | 2.692 | 6890 | 274 |
| 14.4 | 0.001 | 0.001 | 0.000 | 0.000 | 0.000 | 0.000 | 0.000 | 0.000 | 0.534 | 3890 | 155 |
| 14.6 | 0.000 | 0.000 | 0.000 | 0.000 | 0.000 | 0.000 | 0.000 | 0.000 | 0.019 | 1190 | 47.5 |
| 20.2 | 0.007 | 0.000 | 0.000 | 0.000 | 0.003 | 0.000 | 0.000 | 0.000 | 0.000 | 200 | 3.12 |
| 20.4 | 0.155 | 0.000 | 0.000 | 0.000 | 0.071 | 0.000 | 0.000 | 0.000 | 0.000 | 627 | 9.75 |
| 20.6 | 0.672 | 0.000 | 0.000 | 0.000 | 0.311 | 0.000 | 0.000 | 0.000 | 0.001 | 1080 | 16.8 |
| 20.8 | 0.583 | 0.000 | 0.000 | 0.000 | 0.273 | 0.000 | 0.000 | 0.000 | 0.001 | 1030 | 16 |
| 21.0 | 0.104 | 0.000 | 0.000 | 0.000 | 0.050 | 0.000 | 0.000 | 0.000 | 0.000 | 542 | 8.41 |
| 21.2 | 0.004 | 0.000 | 0.000 | 0.000 | 0.002 | 0.000 | 0.000 | 0.000 | 0.000 | 166 | 2.62 |
| 21.4 | 0.001 | 0.000 | 0.000 | 0.000 | 0.000 | 0.000 | 0.000 | 0.000 | 0.000 | 92.3 | 1.82 |
| 21.6 | 0.039 | 0.000 | 0.000 | 0.001 | 0.000 | 0.000 | 0.000 | 0.000 | 0.000 | 312 | 6.63 |
| 21.8 | 0.440 | 0.003 | 0.000 | 0.013 | 0.001 | 0.003 | 0.000 | 0.000 | 0.001 | 827 | 17.6 |
| 22.0 | 1.158 | 0.007 | 0.000 | 0.035 | 0.002 | 0.008 | 0.000 | 0.000 | 0.001 | 1310 | 27.9 |
| 22.2 | 1.022 | 0.007 | 0.001 | 0.032 | 0.001 | 0.007 | 0.000 | 0.001 | 0.001 | 1280 | 26.9 |
| 22.4 | 0.347 | 0.002 | 0.000 | 0.011 | 0.003 | 0.002 | 0.000 | 0.000 | 0.000 | 954 | 17.5 |
| 22.6 | 0.078 | 0.001 | 0.004 | 0.001 | 0.113 | 0.000 | 0.000 | 0.000 | 0.000 | 1150 | 13 |
| 22.8 | 0.222 | 0.004 | 0.018 | 0.000 | 0.984 | 0.000 | 0.000 | 0.000 | 0.000 | 2050 | 17.4 |
| 23.0 | 0.333 | 0.006 | 0.027 | 0.000 | 1.809 | 0.000 | 0.000 | 0.000 | 0.000 | 2540 | 21 |
| 23.2 | 0.261 | 0.005 | 0.021 | 0.000 | 0.723 | 0.000 | 0.000 | 0.000 | 0.000 | 1850 | 16.1 |
| 23.4 | 0.067 | 0.001 | 0.005 | 0.000 | 0.074 | 0.000 | 0.000 | 0.000 | 0.000 | 846 | 7.98 |
| 23.6 | 0.010 | 0.000 | 0.000 | 0.000 | 0.021 | 0.000 | 0.000 | 0.000 | 0.000 | 532 | 4.97 |
| 23.8 | 0.102 | 0.004 | 0.000 | 0.000 | 0.320 | 0.000 | 0.000 | 0.000 | 0.000 | 941 | 8.19 |
| 24.0 | 0.301 | 0.012 | 0.000 | 0.000 | 0.940 | 0.000 | 0.000 | 0.000 | 0.000 | 1330 | 11.5 |
| 24.2 | 0.151 | 0.006 | 0.000 | 0.000 | 0.471 | 0.000 | 0.000 | 0.000 | 0.000 | 1050 | 9 |
| 24.4 | 0.013 | 0.001 | 0.000 | 0.000 | 0.040 | 0.000 | 0.000 | 0.000 | 0.000 | 445 | 3.83 |
| 24.6 | 0.000 | 0.000 | 0.000 | 0.000 | 0.001 | 0.000 | 0.000 | 0.000 | 0.000 | 102 | 0.881 |

The peaks at 1.5 keV are below. A peak's place in LAK is the energy that has the same share of the electrons above it.

| Phase | Binding energy (eV) | In LAK (eV) | Height (b/eV per atom) | Made of |
| --- | --- | --- | --- | --- |
| GePbF6 | 1.5 ± <0.1 | 1.5 | 244 | F p 74%, Ge d 15% |
| GePbF6 | 4.2 ± <0.1 | 4.2 | 178 | Ge p 39%, F p 37% |
| GePbF6 | 5.5 ± <0.1 | 5.5 | 88.6 | Pb s 74%, F p 11% |
| GePbF6 | 7.0 ± 0.1 | 6.9 | 162 | Ge s 62%, F s 19%, F p 13% |
| GePbF6 | 14.1 ± 0.1 | 14.2 | 7290 | Pb d 100% |
| GePbF6 | 20.7 ± 0.5 | 21.2 | 1130 | F s 64%, Ge d 36% |
| GePbF6 | 22.1 ± 0.6 | 22.7 | 1370 | F s 97% |
| GePbF6 | 23.0 ± 0.2 | 23.2 | 2540 | Ge d 83%, F s 16% |
| GePbF6 | 24.0 ± 0.3 | 24.3 | 1330 | Ge d 79%, F s 21% |

### HgGeF6, a competing phase

In r²SCAN, on a 7×7×6 mesh, the highest filled level is at -1.0874 eV. The settings and the last cycles are below, and then, as a sample of VASP's projections, those of the highest filled band at the first k-point. The atoms are 6 F, 1 Ge, 1 Hg, in that order.

```
ENCUT = 500
ISMEAR = 0
SIGMA = 0.03
METAGGA = R2SCAN
LORBIT = 1
RWIGS = 0.85 1.2 1.32

       N       E                     dE             d eps       ncg     rms          rms(c)
DAV:   6    -0.999290189292E+02   -0.13156E-04   -0.57104E-05 14360   0.814E-02    0.116E-02
DAV:   7    -0.999290255742E+02   -0.66450E-05   -0.86967E-06  8892   0.371E-02
   1 F= -.99929026E+02 E0= -.99929026E+02  d E =-.182670E-21

band    38 # energy   -1.17136231 # occ.  2.00000000
ion      s     py     pz     px    dxy    dyz    dz2    dxz  x2-y2  fy3x2   fxyz   fyz2    fz3   fxz2   fzx2    fx3    tot
    1  0.000  0.004  0.007  0.020  0.000  0.000  0.000  0.000  0.000  0.000  0.000  0.000  0.000  0.000  0.000  0.000  0.031
    2  0.001  0.000  0.032  0.097  0.000  0.000  0.000  0.000  0.000  0.000  0.000  0.000  0.000  0.000  0.000  0.000  0.130
    3  0.000  0.013  0.069  0.033  0.000  0.000  0.000  0.000  0.000  0.000  0.000  0.000  0.000  0.000  0.000  0.000  0.115
    4  0.000  0.013  0.069  0.033  0.000  0.000  0.000  0.000  0.000  0.000  0.000  0.000  0.000  0.000  0.000  0.000  0.115
    5  0.001  0.000  0.032  0.097  0.000  0.000  0.000  0.000  0.000  0.000  0.000  0.000  0.000  0.000  0.000  0.000  0.130
    6  0.000  0.004  0.007  0.020  0.000  0.000  0.000  0.000  0.000  0.000  0.000  0.000  0.000  0.000  0.000  0.000  0.031
    7  0.000  0.000  0.000  0.000  0.002  0.005  0.000  0.000  0.005  0.000  0.000  0.000  0.000  0.000  0.000  0.000  0.012
    8  0.000  0.000  0.000  0.000  0.010  0.033  0.000  0.172  0.120  0.000  0.000  0.000  0.000  0.000  0.000  0.000  0.334
tot    0.002  0.033  0.216  0.298  0.012  0.038  0.000  0.172  0.125  0.000  0.000  0.000  0.000  0.000  0.000  0.000  0.897
```

In LAK, on a 7×7×6 mesh, the highest filled level is at -1.0531 eV. The settings and the last cycles are below, and then, as a sample of VASP's projections, those of the highest filled band at the first k-point. The atoms are 6 F, 1 Ge, 1 Hg, in that order.

```
ENCUT = 500
ISMEAR = 0
SIGMA = 0.03
METAGGA = LAK
LORBIT = 1
RWIGS = 0.85 1.2 1.32

       N       E                     dE             d eps       ncg     rms          rms(c)
DAV:   8     0.433549366160E+02   -0.22773E-04   -0.19640E-06  8320   0.388E-02    0.402E-03
DAV:   9     0.433549413375E+02    0.47215E-05   -0.12670E-06  8320   0.224E-02
   1 F= 0.43354941E+02 E0= 0.43354941E+02  d E =-.135771-105

band    38 # energy   -1.14292716 # occ.  2.00000000
ion      s     py     pz     px    dxy    dyz    dz2    dxz  x2-y2  fy3x2   fxyz   fyz2    fz3   fxz2   fzx2    fx3    tot
    1  0.000  0.001  0.012  0.018  0.000  0.000  0.000  0.000  0.000  0.000  0.000  0.000  0.000  0.000  0.000  0.000  0.031
    2  0.001  0.000  0.025  0.094  0.000  0.000  0.000  0.000  0.000  0.000  0.000  0.000  0.000  0.000  0.000  0.000  0.120
    3  0.000  0.017  0.070  0.037  0.000  0.000  0.000  0.000  0.000  0.000  0.000  0.000  0.000  0.000  0.000  0.000  0.124
    4  0.000  0.017  0.070  0.037  0.000  0.000  0.000  0.000  0.000  0.000  0.000  0.000  0.000  0.000  0.000  0.000  0.124
    5  0.001  0.000  0.025  0.094  0.000  0.000  0.000  0.000  0.000  0.000  0.000  0.000  0.000  0.000  0.000  0.000  0.120
    6  0.000  0.001  0.012  0.018  0.000  0.000  0.000  0.000  0.000  0.000  0.000  0.000  0.000  0.000  0.000  0.000  0.031
    7  0.000  0.000  0.000  0.000  0.003  0.005  0.000  0.000  0.004  0.000  0.000  0.000  0.000  0.000  0.000  0.000  0.012
    8  0.000  0.000  0.000  0.000  0.016  0.047  0.000  0.157  0.114  0.000  0.000  0.000  0.000  0.000  0.000  0.000  0.334
tot    0.002  0.036  0.214  0.297  0.019  0.052  0.000  0.157  0.118  0.000  0.000  0.000  0.000  0.000  0.000  0.000  0.895
```

The filled states of r²SCAN, per eV and atom, summed from VASP's projections with a Gaussian of standard deviation 0.15 eV, and the two spectra in barns per eV and atom, are below. Rows with next to no filled states are left out.

| Binding energy (eV) | F s | F p | Ge s | Ge p | Ge d | Ge f | Hg s | Hg p | Hg d | At 1.5 keV | At 6 keV |
| --- | --- | --- | --- | --- | --- | --- | --- | --- | --- | --- | --- |
| -0.4 | 0.000 | 0.003 | 0.000 | 0.000 | 0.000 | 0.000 | 0.000 | 0.000 | 0.001 | 93.7 | 3.26 |
| -0.2 | 0.000 | 0.077 | 0.000 | 0.000 | 0.001 | 0.000 | 0.000 | 0.000 | 0.040 | 340 | 11.9 |
| 0.0 | 0.002 | 0.452 | 0.001 | 0.002 | 0.003 | 0.002 | 0.000 | 0.000 | 0.252 | 699 | 24.4 |
| 0.2 | 0.003 | 0.614 | 0.001 | 0.004 | 0.005 | 0.003 | 0.000 | 0.000 | 0.362 | 826 | 28.8 |
| 0.4 | 0.002 | 0.244 | 0.000 | 0.002 | 0.002 | 0.002 | 0.000 | 0.000 | 0.137 | 608 | 20.7 |
| 0.6 | 0.001 | 0.365 | 0.000 | 0.000 | 0.002 | 0.001 | 0.000 | 0.000 | 0.044 | 390 | 11.9 |
| 0.8 | 0.001 | 0.977 | 0.000 | 0.001 | 0.006 | 0.003 | 0.001 | 0.001 | 0.078 | 355 | 9.29 |
| 1.0 | 0.001 | 1.023 | 0.000 | 0.001 | 0.005 | 0.005 | 0.001 | 0.001 | 0.068 | 380 | 9.32 |
| 1.2 | 0.002 | 1.062 | 0.001 | 0.002 | 0.004 | 0.008 | 0.001 | 0.002 | 0.063 | 414 | 10 |
| 1.4 | 0.003 | 1.258 | 0.001 | 0.003 | 0.009 | 0.010 | 0.003 | 0.004 | 0.082 | 487 | 12.1 |
| 1.6 | 0.003 | 1.274 | 0.001 | 0.004 | 0.021 | 0.009 | 0.003 | 0.005 | 0.110 | 584 | 15.4 |
| 1.8 | 0.004 | 1.048 | 0.001 | 0.004 | 0.029 | 0.006 | 0.004 | 0.005 | 0.149 | 668 | 19 |
| 2.0 | 0.004 | 0.852 | 0.001 | 0.006 | 0.023 | 0.004 | 0.005 | 0.005 | 0.170 | 727 | 22 |
| 2.2 | 0.005 | 0.767 | 0.001 | 0.008 | 0.016 | 0.004 | 0.006 | 0.005 | 0.190 | 772 | 24.6 |
| 2.4 | 0.006 | 0.671 | 0.001 | 0.010 | 0.012 | 0.003 | 0.006 | 0.005 | 0.214 | 807 | 26.7 |
| 2.6 | 0.008 | 0.511 | 0.002 | 0.013 | 0.008 | 0.001 | 0.006 | 0.003 | 0.234 | 805 | 27.4 |
| 2.8 | 0.006 | 0.337 | 0.003 | 0.011 | 0.006 | 0.001 | 0.004 | 0.003 | 0.204 | 788 | 27.5 |
| 3.0 | 0.003 | 0.252 | 0.001 | 0.008 | 0.008 | 0.001 | 0.003 | 0.004 | 0.185 | 922 | 33 |
| 3.2 | 0.003 | 0.280 | 0.001 | 0.009 | 0.009 | 0.001 | 0.005 | 0.004 | 0.378 | 1310 | 47.8 |
| 3.4 | 0.004 | 0.318 | 0.001 | 0.010 | 0.009 | 0.001 | 0.008 | 0.003 | 0.621 | 1710 | 62.7 |
| 3.6 | 0.004 | 0.350 | 0.001 | 0.010 | 0.008 | 0.002 | 0.009 | 0.002 | 0.613 | 1750 | 64.2 |
| 3.8 | 0.005 | 0.337 | 0.001 | 0.012 | 0.007 | 0.001 | 0.007 | 0.002 | 0.429 | 1420 | 51.7 |
| 4.0 | 0.005 | 0.305 | 0.001 | 0.016 | 0.006 | 0.001 | 0.007 | 0.002 | 0.261 | 985 | 35.2 |
| 4.2 | 0.005 | 0.285 | 0.001 | 0.027 | 0.004 | 0.001 | 0.006 | 0.002 | 0.142 | 648 | 22.5 |
| 4.4 | 0.006 | 0.351 | 0.001 | 0.049 | 0.002 | 0.001 | 0.007 | 0.003 | 0.084 | 486 | 16.2 |
| 4.6 | 0.006 | 0.382 | 0.001 | 0.056 | 0.002 | 0.002 | 0.011 | 0.003 | 0.093 | 483 | 15.9 |
| 4.8 | 0.006 | 0.401 | 0.001 | 0.059 | 0.002 | 0.002 | 0.013 | 0.002 | 0.139 | 554 | 18.6 |
| 5.0 | 0.004 | 0.403 | 0.001 | 0.061 | 0.001 | 0.002 | 0.011 | 0.001 | 0.178 | 563 | 19.2 |
| 5.2 | 0.002 | 0.252 | 0.001 | 0.039 | 0.000 | 0.001 | 0.005 | 0.000 | 0.126 | 424 | 14.5 |
| 5.4 | 0.001 | 0.065 | 0.000 | 0.010 | 0.000 | 0.000 | 0.001 | 0.000 | 0.035 | 214 | 7.34 |
| 5.6 | 0.000 | 0.005 | 0.000 | 0.001 | 0.000 | 0.000 | 0.000 | 0.000 | 0.003 | 67.7 | 2.33 |
| 6.8 | 0.001 | 0.012 | 0.007 | 0.000 | 0.000 | 0.000 | 0.000 | 0.000 | 0.001 | 62.9 | 2.67 |
| 7.0 | 0.015 | 0.123 | 0.073 | 0.000 | 0.000 | 0.000 | 0.001 | 0.001 | 0.008 | 154 | 6.51 |
| 7.2 | 0.032 | 0.271 | 0.162 | 0.000 | 0.000 | 0.000 | 0.003 | 0.001 | 0.020 | 209 | 8.86 |
| 7.4 | 0.015 | 0.130 | 0.077 | 0.000 | 0.000 | 0.000 | 0.002 | 0.001 | 0.010 | 158 | 6.72 |
| 7.6 | 0.002 | 0.014 | 0.008 | 0.000 | 0.000 | 0.000 | 0.000 | 0.000 | 0.001 | 66.7 | 2.84 |
| 7.8 | 0.000 | 0.000 | 0.000 | 0.000 | 0.000 | 0.000 | 0.000 | 0.000 | 0.000 | 15.7 | 0.668 |
| 20.2 | 0.000 | 0.000 | 0.000 | 0.000 | 0.000 | 0.000 | 0.000 | 0.000 | 0.000 | 86.1 | 1.33 |
| 20.4 | 0.033 | 0.000 | 0.000 | 0.000 | 0.015 | 0.000 | 0.000 | 0.000 | 0.000 | 378 | 5.85 |
| 20.6 | 0.387 | 0.000 | 0.000 | 0.000 | 0.183 | 0.000 | 0.000 | 0.000 | 0.001 | 897 | 13.9 |
| 20.8 | 0.795 | 0.001 | 0.000 | 0.000 | 0.376 | 0.000 | 0.001 | 0.001 | 0.001 | 1150 | 17.9 |
| 21.0 | 0.283 | 0.000 | 0.000 | 0.000 | 0.134 | 0.000 | 0.000 | 0.000 | 0.001 | 805 | 12.5 |
| 21.2 | 0.018 | 0.000 | 0.000 | 0.000 | 0.008 | 0.000 | 0.000 | 0.000 | 0.000 | 305 | 4.74 |
| 21.6 | 0.002 | 0.000 | 0.000 | 0.000 | 0.000 | 0.000 | 0.000 | 0.000 | 0.000 | 143 | 3.02 |
| 21.8 | 0.102 | 0.001 | 0.000 | 0.003 | 0.000 | 0.001 | 0.000 | 0.000 | 0.000 | 548 | 11.7 |
| 22.0 | 0.889 | 0.005 | 0.000 | 0.027 | 0.000 | 0.006 | 0.000 | 0.001 | 0.001 | 1210 | 25.8 |
| 22.2 | 1.506 | 0.009 | 0.000 | 0.046 | 0.000 | 0.010 | 0.001 | 0.001 | 0.002 | 1480 | 31.5 |
| 22.4 | 0.511 | 0.003 | 0.000 | 0.016 | 0.000 | 0.003 | 0.000 | 0.000 | 0.001 | 1100 | 22 |
| 22.6 | 0.041 | 0.000 | 0.001 | 0.001 | 0.025 | 0.000 | 0.000 | 0.000 | 0.000 | 948 | 12.7 |
| 22.8 | 0.125 | 0.002 | 0.010 | 0.000 | 0.532 | 0.000 | 0.000 | 0.000 | 0.000 | 1750 | 15.7 |
| 23.0 | 0.449 | 0.008 | 0.036 | 0.000 | 1.892 | 0.000 | 0.000 | 0.000 | 0.000 | 2630 | 22.4 |
| 23.2 | 0.315 | 0.005 | 0.025 | 0.000 | 1.140 | 0.000 | 0.000 | 0.000 | 0.000 | 2220 | 19.1 |
| 23.4 | 0.046 | 0.001 | 0.004 | 0.000 | 0.116 | 0.000 | 0.000 | 0.000 | 0.000 | 1050 | 9.27 |
| 23.6 | 0.003 | 0.000 | 0.000 | 0.000 | 0.007 | 0.000 | 0.000 | 0.000 | 0.000 | 469 | 4.16 |
| 23.8 | 0.049 | 0.002 | 0.000 | 0.000 | 0.152 | 0.000 | 0.000 | 0.000 | 0.000 | 741 | 6.44 |
| 24.0 | 0.260 | 0.010 | 0.000 | 0.000 | 0.801 | 0.000 | 0.000 | 0.000 | 0.000 | 1260 | 10.9 |
| 24.2 | 0.232 | 0.009 | 0.000 | 0.000 | 0.716 | 0.000 | 0.000 | 0.000 | 0.000 | 1210 | 10.5 |
| 24.4 | 0.035 | 0.001 | 0.000 | 0.000 | 0.108 | 0.000 | 0.000 | 0.000 | 0.000 | 629 | 5.44 |
| 24.6 | 0.001 | 0.000 | 0.000 | 0.000 | 0.003 | 0.000 | 0.000 | 0.000 | 0.000 | 176 | 1.53 |

The peaks at 1.5 keV are below. A peak's place in LAK is the energy that has the same share of the electrons above it.

| Phase | Binding energy (eV) | In LAK (eV) | Height (b/eV per atom) | Made of |
| --- | --- | --- | --- | --- |
| HgGeF6 | 0.2 ± <0.1 | 0.2 | 826 | Hg d 91% |
| HgGeF6 | 3.5 ± <0.1 | 3.5 | 1790 | Hg d 95% |
| HgGeF6 | 7.2 ± 0.1 | 7.1 | 209 | Ge s 54%, Hg d 18%, F s 15%, F p 12% |
| HgGeF6 | 20.8 ± 0.5 | 21.3 | 1150 | F s 63%, Ge d 36% |
| HgGeF6 | 22.2 ± 0.6 | 22.8 | 1480 | F s 97% |
| HgGeF6 | 23.0 ± 0.1 | 23.1 | 2630 | Ge d 82%, F s 17% |
| HgGeF6 | 24.1 ± 0.3 | 24.4 | 1330 | Ge d 79%, F s 21% |

Each is the whole time from the start to the converged result. Like runs can differ several times over from one machine to another.

```
```

